# Simulated properties of Na4SrTe2F2, polymorph S202

The nominal charges in Na4SrTe2F2 are Na +1, Sr +2, Te -2 and F -1. A structure search gave the polymorphs and their orderings their names. “The learned potential” is the interatomic potential of that search. These logs supplement a report on the compound, whose other calculations supply the inputs that aren't derived here.

S202, an ordered state, as relaxed in r²SCAN+rVV10 with no U, in fractional coordinates:
P1; a 8.141, b 8.156, c 14.148, α 101.6, β 100.4, γ 109.1
Na 0.132 0.104 0.232
Na 0.600 0.133 0.733
Na 0.430 0.906 0.277
Na 0.870 0.898 0.770
Na 0.419 0.713 0.627
Na 0.205 0.420 0.129
Na 0.288 0.095 0.885
Na 0.076 0.790 0.364
Na 0.624 0.593 0.235
Na 0.110 0.637 0.744
Na 0.865 0.353 0.261
Na 0.369 0.397 0.767
Na 0.920 0.199 0.627
Na 0.711 0.909 0.123
Na 0.789 0.593 0.884
Na 0.982 0.480 0.494
Sr 0.250 0.753 0.006
Sr 0.285 0.241 0.497
Sr 0.746 0.246 0.998
Sr 0.734 0.749 0.496
Te 0.942 0.670 0.128
Te 0.172 0.946 0.630
Te 0.307 0.551 0.374
Te 0.540 0.820 0.868
Te 0.449 0.179 0.127
Te 0.695 0.466 0.638
Te 0.840 0.057 0.377
Te 0.046 0.326 0.868
F 0.443 0.702 0.140
F 0.693 0.941 0.636
F 0.556 0.306 0.866
F 0.282 0.036 0.358
F 0.934 0.190 0.132
F 0.184 0.439 0.621
F 0.061 0.813 0.873
F 0.831 0.574 0.376
Na has 5 or 6 Te/F at 2.17–3.57 Å; Sr has 6 Te/F at 2.31–3.39 Å.
By those neighbours, the Na polyhedra share corners, edges and faces with one another and form a three-dimensional network; the Sr polyhedra share edges with one another and form chains. All the bonds between cations and anions together form a three-dimensional network.

A calculation below may use another cell or other axes, or relax the structure again.

## Thermal expansion and heat capacity of polymorph S202

The phonons here are calculated in the learned interatomic potential that was used for the structure search.

A harmonic crystal doesn't expand. A real one does because its frequencies change with strain, so that straining it can lower the phonons' free energy at the cost of some elastic energy. Two routes are taken. The first expands to first order about the static structure, which gives every direction. The second finds the least of the free energy over several volumes, which also gives the bulk modulus against temperature, but it keeps the static shape of the cell at each volume. Neither includes the change of frequency that the phonons' own amplitudes bring.

### Polymorph S202

The structure (P1, 36 atoms) was taken from DFT and relaxed again in the learned potential, since phonons need a structure at rest in the forces that are used. Its volume went from 23.291 to 23.330 Å³ per atom, a change of 0.2%, and the furthest that an atom moved within the cell was 0.061 Å. The conventional cell is then a = 8.156, b = 8.170 and c = 14.142 Å, with α = 101.6°, β = 100.3° and γ = 109.3°.

The force constants come from moving each of the 36 atoms of the primitive cell by ±0.02 Å along three axes, in a supercell of 1872 atoms whose shortest repeat is 36.2 Å. On a mesh of 10×10×6 wave vectors, which avoids Γ, the frequencies reach 11.36 THz and average 4.51 THz. The lowest is 0.19 THz, so none is imaginary.

The mesh's modes are spread as follows, per atom of the crystal. Each mode is divided among the elements by their shares of its kinetic energy.

| Frequency (THz) | All | F | Na | Sr | Te |
| --- | --- | --- | --- | --- | --- |
| 0.00 to 0.38 | 0.0009 | 0.0001 | 0.0002 | 0.0002 | 0.0005 |
| 0.38 to 0.76 | 0.0087 | 0.0006 | 0.0016 | 0.0016 | 0.0048 |
| 0.76 to 1.14 | 0.0280 | 0.0018 | 0.0049 | 0.0051 | 0.0162 |
| 1.14 to 1.52 | 0.0941 | 0.0041 | 0.0146 | 0.0153 | 0.0601 |
| 1.52 to 1.89 | 0.1669 | 0.0051 | 0.0221 | 0.0201 | 0.1195 |
| 1.89 to 2.27 | 0.1643 | 0.0048 | 0.0267 | 0.0273 | 0.1055 |
| 2.27 to 2.65 | 0.1819 | 0.0071 | 0.0635 | 0.0228 | 0.0885 |
| 2.65 to 3.03 | 0.2071 | 0.0085 | 0.0709 | 0.0279 | 0.0998 |
| 3.03 to 3.41 | 0.1881 | 0.0072 | 0.1104 | 0.0224 | 0.0482 |
| 3.41 to 3.79 | 0.2394 | 0.0122 | 0.1373 | 0.0410 | 0.0489 |
| 3.79 to 4.17 | 0.1992 | 0.0150 | 0.1138 | 0.0371 | 0.0333 |
| 4.17 to 4.55 | 0.1904 | 0.0239 | 0.1140 | 0.0321 | 0.0204 |
| 4.55 to 4.93 | 0.1481 | 0.0212 | 0.1040 | 0.0156 | 0.0072 |
| 4.93 to 5.30 | 0.1987 | 0.0468 | 0.1324 | 0.0149 | 0.0046 |
| 5.30 to 5.68 | 0.1937 | 0.0774 | 0.1037 | 0.0097 | 0.0028 |
| 5.68 to 6.06 | 0.1287 | 0.0569 | 0.0644 | 0.0059 | 0.0016 |
| 6.06 to 6.44 | 0.1286 | 0.0604 | 0.0606 | 0.0063 | 0.0014 |
| 6.44 to 6.82 | 0.0839 | 0.0393 | 0.0391 | 0.0047 | 0.0008 |
| 6.82 to 7.20 | 0.0728 | 0.0359 | 0.0332 | 0.0029 | 0.0007 |
| 7.20 to 7.58 | 0.0467 | 0.0206 | 0.0240 | 0.0018 | 0.0003 |
| 7.58 to 7.96 | 0.1031 | 0.0466 | 0.0522 | 0.0038 | 0.0005 |
| 7.96 to 8.33 | 0.0437 | 0.0310 | 0.0065 | 0.0061 | 0.0002 |
| 8.33 to 8.71 | 0.0528 | 0.0449 | 0.0050 | 0.0026 | 0.0003 |
| 8.71 to 9.09 | 0.0416 | 0.0338 | 0.0040 | 0.0035 | 0.0002 |
| 9.09 to 9.47 | 0.0358 | 0.0266 | 0.0084 | 0.0007 | 0.0002 |
| 9.47 to 9.85 | 0.0251 | 0.0120 | 0.0127 | 0.0003 | 0.0001 |
| 10.99 to 11.37 | 0.0278 | 0.0230 | 0.0030 | 0.0018 | 0.0000 |

#### Heat capacity and entropy

With x = hν/kT, a mode adds k·x²eˣ/(eˣ − 1)² to the heat capacity, k[x/(eˣ − 1) − ln(1 − e⁻ˣ)] to the entropy, and hν/2 + kT ln(1 − e⁻ˣ) to the free energy. These are averaged over the mesh, and given per atom. The mean square frequency is 24.90 THz², which corresponds to a Debye temperature of (h/k)·√(5⟨ν²⟩/3) = 309 K.

| T (K) | Free energy (meV) | Energy (meV) | Entropy (k) | Cv (k) | Cv (J/(g K)) |
| --- | --- | --- | --- | --- | --- |
| 0 | 27.95 | 27.95 | 0.0000 | 0.0000 | 0.0000 |
| 30 | 27.82 | 28.31 | 0.1858 | 0.4540 | 0.0719 |
| 40 | 27.59 | 28.83 | 0.3577 | 0.7565 | 0.1197 |
| 50 | 27.20 | 29.61 | 0.5584 | 1.0501 | 0.1662 |
| 75 | 25.41 | 32.55 | 1.1046 | 1.6487 | 0.2610 |
| 100 | 22.45 | 36.57 | 1.6379 | 2.0490 | 0.3243 |
| 125 | 18.39 | 41.28 | 2.1251 | 2.3094 | 0.3655 |
| 150 | 13.33 | 46.45 | 2.5624 | 2.4819 | 0.3928 |
| 200 | 0.63 | 57.63 | 3.3073 | 2.6830 | 0.4247 |
| 250 | −14.98 | 69.44 | 3.9185 | 2.7884 | 0.4413 |
| 300 | −33.00 | 81.60 | 4.4327 | 2.8495 | 0.4510 |
| 350 | −53.07 | 93.96 | 4.8751 | 2.8878 | 0.4571 |
| 400 | −74.93 | 106.46 | 5.2624 | 2.9133 | 0.4611 |
| 450 | −98.36 | 119.06 | 5.6067 | 2.9310 | 0.4639 |
| 500 | −123.19 | 131.71 | 5.9162 | 2.9438 | 0.4659 |
| 600 | −176.56 | 157.16 | 6.4545 | 2.9608 | 0.4686 |
| 700 | −234.20 | 182.72 | 6.9118 | 2.9711 | 0.4703 |
| 800 | −295.51 | 208.36 | 7.3090 | 2.9778 | 0.4713 |
| 900 | −360.04 | 234.04 | 7.6600 | 2.9824 | 0.4721 |
| 1000 | −427.43 | 259.75 | 7.9744 | 2.9857 | 0.4726 |

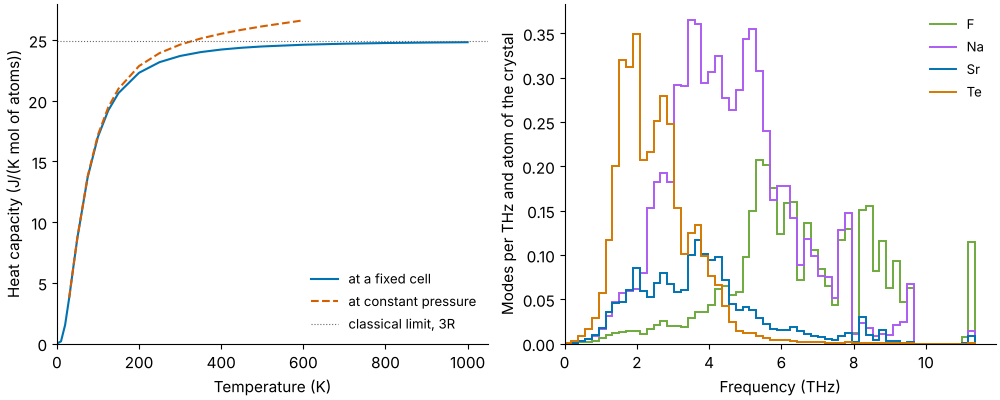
The lattice's heat capacity in S202 (left), and the density of the phonons from which it comes, divided among the elements by their shares of each mode's kinetic energy (right). The curve at constant pressure ends before the strain from warming passes 1.7% in the mean or 3% in one direction.

#### Stiffness

The cell was strained by ±0.6% in each of the six Voigt directions, with shears as engineering strains, and its atoms were relaxed each time. x, y and z are the Cartesian axes in which the conventional cell's unit vectors are a = (1.000, 0.000, 0.000), b = (−0.331, 0.944, 0.000), c = (−0.178, −0.276, 0.945). Stresses are in GPa, and positive in tension.

| Strain | xx | yy | zz | yz | xz | xy | Energy (meV/atom) | Largest shift (Å) |
| --- | --- | --- | --- | --- | --- | --- | --- | --- |
| +xx | 0.334 | 0.095 | 0.133 | 0.012 | 0.000 | 0.015 | 0.148 | 0.017 |
| −xx | −0.343 | −0.100 | −0.140 | −0.012 | −0.001 | −0.016 | 0.151 | 0.017 |
| +yy | 0.095 | 0.351 | 0.125 | −0.012 | −0.003 | −0.004 | 0.156 | 0.009 |
| −yy | −0.100 | −0.363 | −0.131 | 0.013 | 0.002 | 0.003 | 0.159 | 0.009 |
| +zz | 0.134 | 0.126 | 0.321 | 0.005 | −0.006 | −0.005 | 0.143 | 0.012 |
| −zz | −0.139 | −0.130 | −0.332 | −0.005 | 0.006 | 0.005 | 0.146 | 0.011 |
| +yz | 0.011 | −0.014 | 0.004 | 0.117 | −0.008 | −0.002 | 0.053 | 0.015 |
| −yz | −0.013 | 0.011 | −0.006 | −0.117 | 0.007 | 0.001 | 0.053 | 0.015 |
| +xz | −0.001 | −0.003 | −0.007 | −0.007 | 0.116 | 0.002 | 0.052 | 0.010 |
| −xz | −0.002 | 0.001 | 0.005 | 0.008 | −0.117 | −0.002 | 0.053 | 0.010 |
| +xy | 0.015 | −0.004 | −0.006 | −0.001 | 0.002 | 0.102 | 0.046 | 0.009 |
| −xy | −0.016 | 0.003 | 0.004 | 0.001 | −0.002 | −0.102 | 0.046 | 0.009 |

Each column of the stiffness is the difference between two such stresses over 0.012. So C₁₁ = (0.334 − (−0.343))/0.012 = 56.4 GPa. Making the matrix symmetric and giving it the relaxed structure's symmetry changes no entry by more than 0.1 GPa.

| C (GPa) | xx | yy | zz | yz | xz | xy |
| --- | --- | --- | --- | --- | --- | --- |
| xx | 56.4 | 16.3 | 22.7 | 2.0 | 0.1 | 2.6 |
| yy | 16.3 | 59.6 | 21.3 | −2.1 | −0.4 | −0.5 |
| zz | 22.7 | 21.3 | 54.4 | 0.8 | −1.0 | −0.8 |
| yz | 2.0 | −2.1 | 0.8 | 19.5 | −1.3 | −0.2 |
| xz | 0.1 | −0.4 | −1.0 | −1.3 | 19.4 | 0.3 |
| xy | 2.6 | −0.5 | −0.8 | −0.2 | 0.3 | 17.0 |

Its least eigenvalue is 16.5 GPa, so it resists every strain. Its inverse is the compliance S, and one over the sum of S's upper left nine entries is the static bulk modulus under even pressure, 32.3 GPa.

#### Grüneisen parameters

The force constants were calculated again in each of the twelve strained cells. A mode with eigenvector e and angular frequency ω then has γᵢ = −⟨e|∂D/∂εᵢ|e⟩/(2ω²) = −∂ln ω/∂εᵢ, where D is the dynamical matrix, and its volume parameter is the mean of γ along x, y and z. The optical modes at Γ are these. Modes within 0.005 THz share their mean. No separate long-range electric term is added to the phonons, so the splitting of longitudinal from transverse optical modes is missing at Γ and rough near it.

| Mode | THz | Mostly | γ xx | γ yy | γ zz | γ volume |
| --- | --- | --- | --- | --- | --- | --- |
| 4 | 1.26 | Te 63% | 2.18 | 2.40 | 0.49 | 1.69 |
| 5 | 1.38 | Te 56% | 1.96 | 1.61 | 2.24 | 1.94 |
| 6 | 1.49 | Te 71% | 0.75 | 1.37 | 1.50 | 1.21 |
| 7 | 1.51 | Te 80% | 2.15 | 0.76 | 1.40 | 1.44 |
| 8 | 1.63 | Te 89% | 1.93 | 1.23 | 2.22 | 1.80 |
| 9 | 1.80 | Te 79% | 1.78 | 1.13 | 1.56 | 1.49 |
| 10 | 1.82 | Te 54% | 1.28 | 1.02 | 1.05 | 1.11 |
| 11 | 1.94 | Te 91% | 1.47 | 1.34 | 2.44 | 1.75 |
| 12 | 1.97 | Te 63% | 0.98 | 1.39 | 1.56 | 1.31 |
| 13 | 2.01 | Te 75% | 1.28 | 0.99 | 1.66 | 1.31 |
| 14 | 2.02 | Te 62% | 1.24 | 1.09 | 1.68 | 1.34 |
| 15 | 2.08 | Te 76% | 0.94 | 1.01 | 2.12 | 1.36 |
| 16 | 2.14 | Te 69% | 1.23 | 1.04 | 1.31 | 1.19 |
| 17 | 2.20 | Te 65% | 1.20 | 1.29 | 1.04 | 1.18 |
| 18 | 2.32 | Te 50% | 0.91 | 1.02 | 3.42 | 1.78 |
| 19 | 2.34 | Te 68% | 1.54 | 1.31 | 2.05 | 1.64 |
| 20 | 2.42 | Na 47% | 0.95 | 1.66 | 3.15 | 1.92 |
| 21 | 2.50 | Na 48% | 0.81 | 1.29 | 4.24 | 2.11 |
| 22 | 2.54 | Te 39% | 2.08 | 1.62 | 1.50 | 1.73 |
| 23 | 2.58 | Na 42% | 2.20 | 1.96 | 1.92 | 2.03 |
| 24 | 2.68 | Te 42% | 1.43 | 1.41 | 1.93 | 1.59 |
| 25 | 2.72 | Te 60% | 1.42 | 1.89 | 1.79 | 1.70 |
| 26 | 2.80 | Te 56% | 1.58 | 2.03 | 1.72 | 1.78 |
| 27 | 2.83 | Te 40% | 1.21 | 1.56 | 1.89 | 1.56 |
| 28 | 2.85 | Sr 35% | 1.52 | 2.03 | 1.50 | 1.68 |
| 29 | 2.92 | Te 45% | 1.67 | 1.69 | 1.31 | 1.56 |
| 30 | 2.93 | Te 61% | 1.64 | 1.51 | 1.22 | 1.46 |
| 31 | 2.98 | Na 64% | 1.57 | 3.35 | 1.85 | 2.26 |
| 32 | 3.04 | Na 67% | 1.49 | 2.03 | 2.76 | 2.09 |
| 33 | 3.14 | Na 57% | 2.33 | 2.12 | 1.99 | 2.15 |
| 34 | 3.17 | Na 56% | 2.36 | 1.77 | 2.36 | 2.16 |
| 35 | 3.21 | Na 65% | 2.38 | 1.66 | 2.31 | 2.12 |
| 36 | 3.35 | Na 57% | 1.87 | 1.82 | 1.85 | 1.85 |
| 37 | 3.36 | Na 68% | 1.74 | 1.99 | 1.83 | 1.85 |
| 38 | 3.42 | Na 67% | 1.74 | 2.46 | 1.49 | 1.89 |
| 39 | 3.50 | Na 76% | 2.42 | 1.76 | 2.16 | 2.11 |
| 40 | 3.51 | Na 67% | 1.96 | 1.97 | 1.78 | 1.90 |
| 41 | 3.58 | Sr 40% | 1.58 | 2.44 | 1.35 | 1.79 |
| 42 | 3.65 | Na 50% | 2.11 | 2.40 | 1.97 | 2.16 |
| 43 | 3.67 | Na 60% | 2.29 | 1.80 | 1.54 | 1.87 |
| 44 | 3.70 | Na 58% | 2.50 | 2.20 | 1.76 | 2.15 |
| 45 | 3.76 | Na 69% | 1.49 | 2.58 | 1.95 | 2.01 |
| 46 | 3.78 | Na 49% | 1.96 | 1.46 | 1.91 | 1.78 |
| 47 | 3.81 | Na 60% | 1.96 | 1.67 | 1.45 | 1.69 |
| 48 | 3.84 | Na 36% | 2.23 | 1.61 | 1.84 | 1.89 |
| 49 | 3.94 | Na 39% | 1.17 | 2.28 | 1.45 | 1.63 |
| 50 | 3.98 | Na 47% | 1.83 | 1.93 | 1.58 | 1.78 |
| 51 | 4.05 | Na 52% | 2.12 | 2.13 | 1.56 | 1.94 |
| 52 | 4.07 | Na 73% | 1.52 | 2.03 | 1.36 | 1.64 |
| 53 | 4.08 | Na 63% | 2.00 | 2.18 | 1.82 | 2.00 |
| 54 | 4.21 | Na 67% | 1.68 | 1.30 | 1.61 | 1.53 |
| 55 | 4.22 | Na 66% | 2.10 | 1.39 | 1.75 | 1.75 |
| 56 | 4.28 | Na 68% | 1.49 | 2.18 | 1.82 | 1.83 |
| 57 | 4.35 | Na 76% | 1.77 | 1.47 | 1.88 | 1.70 |
| 58 | 4.39 | Na 71% | 1.39 | 1.34 | 0.95 | 1.22 |
| 59 | 4.43 | Na 71% | 1.57 | 1.59 | 1.41 | 1.52 |
| 60 | 4.46 | Na 62% | 1.46 | 1.46 | 1.64 | 1.52 |
| 61 | 4.49 | Na 58% | 1.28 | 1.73 | 1.44 | 1.48 |
| 62 | 4.53 | Na 69% | 1.94 | 1.16 | 1.46 | 1.52 |
| 63 | 4.60 | Na 63% | 1.83 | 1.36 | 1.44 | 1.54 |
| 64 | 4.66 | Na 75% | 1.48 | 1.99 | 1.29 | 1.58 |
| 65 | 4.74 | Na 70% | 1.72 | 1.37 | 1.41 | 1.50 |
| 66 | 4.81 | Na 78% | 1.46 | 1.72 | 1.29 | 1.49 |
| 67 | 4.95 | Na 67% | 0.81 | 0.90 | 0.97 | 0.89 |
| 68 | 5.04 | Na 65% | 1.46 | 1.31 | 1.30 | 1.36 |
| 69 | 5.09 | Na 66% | 1.58 | 0.91 | 1.21 | 1.23 |
| 70 | 5.13 | Na 70% | 0.68 | 1.74 | 1.05 | 1.16 |
| 71 | 5.21 | F 53% | 2.83 | 4.23 | 0.73 | 2.60 |
| 72 | 5.24 | Na 65% | 2.02 | 1.73 | 0.97 | 1.57 |
| 73 | 5.34 | F 65% | 2.63 | 4.10 | 0.59 | 2.44 |
| 74 | 5.39 | Na 58% | 1.88 | 2.64 | 0.95 | 1.82 |
| 75 | 5.41 | Na 63% | 1.98 | 2.18 | 0.88 | 1.68 |
| 76 | 5.45 | F 44% | 1.54 | 2.12 | 0.88 | 1.52 |
| 77 | 5.46 | Na 56% | 1.84 | 2.37 | 0.48 | 1.56 |
| 78 | 5.56 | Na 56% | 1.03 | 1.18 | 0.68 | 0.97 |
| 79 | 5.60 | F 56% | 1.99 | 1.82 | 0.97 | 1.59 |
| 80 | 5.71 | F 71% | 1.55 | 1.28 | 1.50 | 1.45 |
| 81 | 5.77 | F 59% | 1.65 | 2.02 | 0.52 | 1.40 |
| 82 | 5.80 | F 57% | 1.42 | 1.52 | 0.82 | 1.25 |
| 83 | 5.92 | Na 48% | 1.16 | 1.11 | 1.13 | 1.13 |
| 84 | 6.03 | Na 52% | 1.44 | 1.32 | 1.78 | 1.51 |
| 85 | 6.09 | Na 56% | 1.94 | 1.61 | 1.38 | 1.65 |
| 86 | 6.11 | Na 53% | 1.31 | 1.98 | 0.94 | 1.41 |
| 87 | 6.20 | Na 65% | 1.55 | 2.42 | 0.82 | 1.60 |
| 88 | 6.26 | Na 50% | 1.47 | 1.32 | 1.84 | 1.55 |
| 89 | 6.33 | Na 50% | 1.31 | 1.80 | 1.06 | 1.39 |
| 90 | 6.36 | Na 53% | 1.35 | 1.33 | 0.89 | 1.19 |
| 91 | 6.64 | F 56% | 1.35 | 2.55 | 0.69 | 1.53 |
| 92 | 6.70 | Na 57% | 1.35 | 1.22 | 1.92 | 1.49 |
| 93 | 6.85 | F 52% | 0.97 | 1.21 | 0.89 | 1.02 |
| 94 | 6.89 | F 52% | 1.38 | 1.43 | 1.54 | 1.45 |
| 95 | 6.99 | Na 60% | 1.28 | 1.10 | 1.78 | 1.39 |
| 96 | 7.26 | Na 53% | 0.93 | 0.87 | 2.02 | 1.27 |
| 97 | 7.55 | Na 56% | 1.22 | 0.64 | 1.34 | 1.07 |
| 98 | 7.63 | Na 59% | 1.49 | 0.83 | 1.78 | 1.37 |
| 99 | 7.75 | F 54% | 1.40 | 1.28 | 1.86 | 1.52 |
| 100 | 7.83 | Na 67% | 0.97 | 0.98 | 1.47 | 1.14 |
| 101 | 8.21 | F 76% | 1.47 | 1.00 | 2.46 | 1.64 |
| 102 | 8.23 | F 73% | 1.41 | 0.84 | 2.63 | 1.63 |
| 103 | 8.37 | F 91% | 1.47 | 0.78 | 2.76 | 1.67 |
| 104 | 8.63 | F 91% | 1.36 | 0.83 | 2.47 | 1.56 |
| 105 | 8.83 | F 78% | 1.68 | 0.87 | 2.50 | 1.68 |
| 106 | 9.15 | F 80% | 1.48 | 0.90 | 2.18 | 1.52 |
| 107 | 9.43 | Na 60% | 1.13 | 1.91 | 0.68 | 1.24 |
| 108 | 11.16 | F 83% | 1.88 | 1.16 | 1.70 | 1.58 |

Over the whole mesh, with the branches numbered by frequency at each wave vector:

| Branch | Range (THz) | Mean γ | Its standard deviation | Heat capacity at 300 K (k) | Mostly |
| --- | --- | --- | --- | --- | --- |
| 1 | 0.19 to 1.34 | 1.13 | 0.27 | 0.998 | Te 59% |
| 2 | 0.20 to 1.46 | 1.15 | 0.21 | 0.997 | Te 60% |
| 3 | 0.37 to 1.51 | 1.34 | 0.24 | 0.997 | Te 61% |
| 4 | 0.95 to 1.57 | 1.34 | 0.20 | 0.996 | Te 64% |
| 5 | 1.11 to 1.59 | 1.52 | 0.19 | 0.995 | Te 68% |
| 6 | 1.42 to 1.66 | 1.54 | 0.18 | 0.995 | Te 73% |
| 7 | 1.50 to 1.72 | 1.51 | 0.21 | 0.994 | Te 75% |
| 8 | 1.58 to 1.78 | 1.43 | 0.17 | 0.994 | Te 74% |
| 9 | 1.67 to 1.84 | 1.38 | 0.12 | 0.993 | Te 70% |
| 10 | 1.71 to 1.94 | 1.31 | 0.15 | 0.993 | Te 69% |
| 11 | 1.80 to 1.97 | 1.36 | 0.16 | 0.992 | Te 69% |
| 12 | 1.83 to 2.03 | 1.34 | 0.13 | 0.992 | Te 69% |
| 13 | 1.88 to 2.09 | 1.39 | 0.12 | 0.992 | Te 68% |
| 14 | 1.93 to 2.13 | 1.38 | 0.12 | 0.991 | Te 68% |
| 15 | 1.99 to 2.24 | 1.44 | 0.14 | 0.991 | Te 61% |
| 16 | 2.08 to 2.27 | 1.50 | 0.15 | 0.990 | Te 59% |
| 17 | 2.18 to 2.35 | 1.55 | 0.23 | 0.989 | Te 55% |
| 18 | 2.28 to 2.41 | 1.75 | 0.24 | 0.988 | Te 49% |
| 19 | 2.34 to 2.47 | 1.72 | 0.13 | 0.988 | Te 49% |
| 20 | 2.40 to 2.52 | 1.73 | 0.14 | 0.987 | Te 49% |
| 21 | 2.45 to 2.58 | 1.71 | 0.13 | 0.987 | Te 46% |
| 22 | 2.50 to 2.63 | 1.66 | 0.12 | 0.986 | Te 49% |
| 23 | 2.54 to 2.68 | 1.64 | 0.15 | 0.986 | Te 50% |
| 24 | 2.60 to 2.72 | 1.66 | 0.16 | 0.985 | Te 46% |
| 25 | 2.66 to 2.77 | 1.64 | 0.13 | 0.984 | Te 47% |
| 26 | 2.70 to 2.82 | 1.69 | 0.18 | 0.984 | Te 50% |
| 27 | 2.77 to 2.86 | 1.66 | 0.16 | 0.983 | Te 49% |
| 28 | 2.82 to 2.92 | 1.67 | 0.13 | 0.983 | Te 50% |
| 29 | 2.86 to 2.98 | 1.63 | 0.12 | 0.982 | Te 51% |
| 30 | 2.90 to 3.04 | 1.66 | 0.14 | 0.982 | Te 49% |
| 31 | 2.95 to 3.09 | 1.87 | 0.18 | 0.981 | Na 47% |
| 32 | 3.02 to 3.12 | 1.90 | 0.14 | 0.980 | Na 53% |
| 33 | 3.08 to 3.18 | 1.97 | 0.14 | 0.979 | Na 57% |
| 34 | 3.11 to 3.22 | 1.96 | 0.13 | 0.979 | Na 60% |
| 35 | 3.18 to 3.29 | 1.96 | 0.13 | 0.978 | Na 62% |
| 36 | 3.22 to 3.36 | 1.90 | 0.09 | 0.977 | Na 61% |
| 37 | 3.26 to 3.42 | 1.92 | 0.10 | 0.976 | Na 63% |
| 38 | 3.33 to 3.47 | 1.91 | 0.09 | 0.976 | Na 60% |
| 39 | 3.40 to 3.52 | 1.93 | 0.10 | 0.975 | Na 60% |
| 40 | 3.45 to 3.56 | 1.91 | 0.09 | 0.974 | Na 57% |
| 41 | 3.47 to 3.61 | 1.90 | 0.09 | 0.974 | Na 58% |
| 42 | 3.52 to 3.65 | 1.92 | 0.10 | 0.973 | Na 57% |
| 43 | 3.57 to 3.69 | 1.94 | 0.10 | 0.972 | Na 57% |
| 44 | 3.61 to 3.74 | 1.92 | 0.10 | 0.972 | Na 56% |
| 45 | 3.64 to 3.77 | 1.92 | 0.11 | 0.971 | Na 55% |
| 46 | 3.69 to 3.81 | 1.90 | 0.11 | 0.970 | Na 55% |
| 47 | 3.73 to 3.88 | 1.92 | 0.10 | 0.970 | Na 55% |
| 48 | 3.80 to 3.92 | 1.91 | 0.12 | 0.969 | Na 54% |
| 49 | 3.86 to 4.00 | 1.89 | 0.14 | 0.968 | Na 56% |
| 50 | 3.92 to 4.05 | 1.89 | 0.11 | 0.967 | Na 58% |
| 51 | 3.97 to 4.10 | 1.86 | 0.12 | 0.966 | Na 59% |
| 52 | 4.02 to 4.16 | 1.86 | 0.12 | 0.965 | Na 59% |
| 53 | 4.08 to 4.21 | 1.84 | 0.12 | 0.964 | Na 60% |
| 54 | 4.11 to 4.26 | 1.82 | 0.13 | 0.964 | Na 59% |
| 55 | 4.17 to 4.28 | 1.82 | 0.15 | 0.963 | Na 60% |
| 56 | 4.23 to 4.33 | 1.75 | 0.12 | 0.962 | Na 59% |
| 57 | 4.27 to 4.39 | 1.67 | 0.12 | 0.961 | Na 57% |
| 58 | 4.32 to 4.44 | 1.61 | 0.13 | 0.960 | Na 59% |
| 59 | 4.40 to 4.53 | 1.65 | 0.13 | 0.959 | Na 63% |
| 60 | 4.46 to 4.60 | 1.53 | 0.11 | 0.958 | Na 63% |
| 61 | 4.49 to 4.63 | 1.53 | 0.13 | 0.957 | Na 62% |
| 62 | 4.52 to 4.81 | 1.48 | 0.17 | 0.955 | Na 70% |
| 63 | 4.57 to 4.85 | 1.44 | 0.18 | 0.954 | Na 71% |
| 64 | 4.66 to 4.95 | 1.50 | 0.15 | 0.952 | Na 71% |
| 65 | 4.72 to 4.98 | 1.51 | 0.12 | 0.951 | Na 74% |
| 66 | 4.81 to 5.04 | 1.46 | 0.12 | 0.950 | Na 72% |
| 67 | 4.90 to 5.06 | 1.47 | 0.18 | 0.949 | Na 72% |
| 68 | 5.01 to 5.10 | 1.49 | 0.13 | 0.947 | Na 68% |
| 69 | 5.06 to 5.15 | 1.39 | 0.14 | 0.946 | Na 68% |
| 70 | 5.12 to 5.19 | 1.42 | 0.16 | 0.945 | Na 65% |
| 71 | 5.16 to 5.24 | 1.53 | 0.17 | 0.944 | Na 65% |
| 72 | 5.22 to 5.30 | 1.59 | 0.25 | 0.943 | Na 62% |
| 73 | 5.26 to 5.38 | 1.60 | 0.22 | 0.942 | Na 60% |
| 74 | 5.30 to 5.42 | 1.62 | 0.28 | 0.941 | Na 58% |
| 75 | 5.34 to 5.45 | 1.63 | 0.25 | 0.940 | Na 55% |
| 76 | 5.39 to 5.49 | 1.59 | 0.25 | 0.939 | Na 53% |
| 77 | 5.44 to 5.57 | 1.49 | 0.20 | 0.938 | Na 54% |
| 78 | 5.50 to 5.62 | 1.46 | 0.16 | 0.937 | Na 52% |
| 79 | 5.53 to 5.71 | 1.49 | 0.20 | 0.936 | Na 50% |
| 80 | 5.59 to 5.75 | 1.44 | 0.18 | 0.934 | F 47% |
| 81 | 5.68 to 5.80 | 1.40 | 0.13 | 0.933 | F 51% |
| 82 | 5.73 to 5.91 | 1.46 | 0.19 | 0.931 | Na 48% |
| 83 | 5.86 to 5.98 | 1.43 | 0.14 | 0.929 | Na 55% |
| 84 | 5.93 to 6.08 | 1.47 | 0.13 | 0.927 | Na 56% |
| 85 | 6.00 to 6.17 | 1.40 | 0.14 | 0.925 | Na 52% |
| 86 | 6.09 to 6.26 | 1.45 | 0.15 | 0.923 | Na 51% |
| 87 | 6.15 to 6.32 | 1.52 | 0.18 | 0.921 | F 48% |
| 88 | 6.26 to 6.40 | 1.60 | 0.22 | 0.919 | F 51% |
| 89 | 6.32 to 6.50 | 1.43 | 0.17 | 0.917 | F 50% |
| 90 | 6.36 to 6.67 | 1.26 | 0.11 | 0.913 | Na 54% |
| 91 | 6.60 to 6.78 | 1.29 | 0.11 | 0.910 | F 55% |
| 92 | 6.70 to 6.92 | 1.38 | 0.13 | 0.907 | F 50% |
| 93 | 6.79 to 7.03 | 1.36 | 0.11 | 0.905 | F 48% |
| 94 | 6.90 to 7.19 | 1.32 | 0.10 | 0.901 | F 50% |
| 95 | 6.98 to 7.33 | 1.27 | 0.07 | 0.896 | Na 48% |
| 96 | 7.26 to 7.52 | 1.24 | 0.08 | 0.891 | Na 52% |
| 97 | 7.54 to 7.76 | 1.28 | 0.12 | 0.884 | Na 50% |
| 98 | 7.63 to 7.85 | 1.31 | 0.11 | 0.882 | Na 52% |
| 99 | 7.75 to 7.95 | 1.26 | 0.12 | 0.879 | F 48% |
| 100 | 7.80 to 8.06 | 1.18 | 0.12 | 0.877 | Na 53% |
| 101 | 8.14 to 8.26 | 1.54 | 0.05 | 0.868 | F 72% |
| 102 | 8.21 to 8.49 | 1.62 | 0.07 | 0.864 | F 80% |
| 103 | 8.37 to 8.64 | 1.53 | 0.08 | 0.859 | F 86% |
| 104 | 8.60 to 8.82 | 1.64 | 0.08 | 0.852 | F 83% |
| 105 | 8.78 to 9.34 | 1.49 | 0.13 | 0.842 | F 79% |
| 106 | 9.02 to 9.44 | 1.51 | 0.13 | 0.837 | F 78% |
| 107 | 9.43 to 9.58 | 1.24 | 0.06 | 0.827 | Na 51% |
| 108 | 11.16 to 11.36 | 1.55 | 0.02 | 0.769 | F 83% |

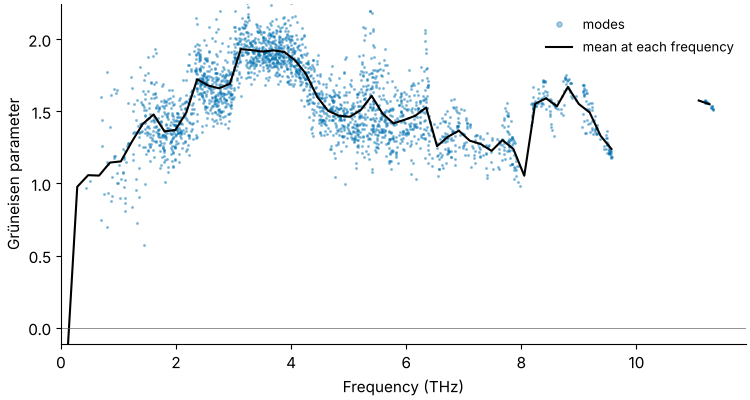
The volume Grüneisen parameters of 2,500 modes of S202 picked at random from the mesh, of which 7 lie outside the plot. A positive one softens as the crystal swells. Modes with a negative one hold 0.0% of the heat capacity at 300 K.

#### Expansion to first order

Warming at a fixed cell builds up a thermal pressure, positive in compression, whose slope with temperature is Σ c·γᵢ/V over the modes, where c is a mode's heat capacity. Letting the cell yield turns that into α = S·Σ c·γ/V. At 300 K, Cv = 2.8495 k per atom and V = 23.330 Å³ per atom, so Cv/V = 1.6863 MPa/K.

| Direction | γ, weighted by heat capacity | Thermal pressure's slope (MPa/K) | α (10⁻⁶/K) |
| --- | --- | --- | --- |
| xx | 1.563 | 2.636 | 28.22 |
| yy | 1.626 | 2.742 | 29.14 |
| zz | 1.565 | 2.638 | 25.39 |
| yz | −0.036 | −0.061 | −3.61 |
| xz | 0.032 | 0.053 | 4.31 |
| xy | 0.022 | 0.037 | −0.09 |

The first three add up to a volume coefficient of 82.8×10⁻⁶/K, and the shears are engineering strains. The tensor's principal values are 23.8, 28.6, 30.4×10⁻⁶/K. Zero-point motion alone swells the static cell by 0.92% in volume. The heat capacity at constant pressure adds T·V·α·C·α, which is 0.1124 k per atom at 300 K.

| T (K) | γ = αBV/Cv | α along a (10⁻⁶/K) | along b | along c | α volume | Volume over the static one (%) | Cp (J/(K mol of atoms)) |
| --- | --- | --- | --- | --- | --- | --- | --- |
| 30 | 1.531 | 3.68 | 3.96 | 5.24 | 12.74 | 0.934 | 3.777 |
| 40 | 1.582 | 6.62 | 6.99 | 8.35 | 21.92 | 0.952 | 6.299 |
| 50 | 1.602 | 9.63 | 10.05 | 11.03 | 30.82 | 0.978 | 8.752 |
| 75 | 1.609 | 15.91 | 16.39 | 15.98 | 48.59 | 1.079 | 13.789 |
| 100 | 1.603 | 20.08 | 20.64 | 19.20 | 60.17 | 1.216 | 17.201 |
| 125 | 1.597 | 22.75 | 23.39 | 21.34 | 67.59 | 1.376 | 19.462 |
| 150 | 1.594 | 24.51 | 25.21 | 22.79 | 72.46 | 1.552 | 20.995 |
| 200 | 1.589 | 26.55 | 27.32 | 24.52 | 78.10 | 1.930 | 22.863 |
| 250 | 1.587 | 27.61 | 28.43 | 25.44 | 81.05 | 2.328 | 23.931 |
| 300 | 1.585 | 28.22 | 29.07 | 25.98 | 82.75 | 2.738 | 24.627 |
| 350 | 1.584 | 28.61 | 29.47 | 26.32 | 83.82 | 3.155 | 25.129 |
| 400 | 1.584 | 28.86 | 29.74 | 26.54 | 84.53 | 3.576 | 25.522 |
| 450 | 1.583 | 29.04 | 29.92 | 26.70 | 85.02 | 4.000 | 25.849 |
| 500 | 1.583 | 29.17 | 30.06 | 26.82 | 85.38 | 4.426 | 26.134 |
| 600 | 1.583 | 29.34 | 30.23 | 26.97 | 85.85 | 5.282 | 26.628 |

Under 30 K the mesh is too coarse for the few modes that count. By 700 K the strain from warming has passed 1.7% in the mean or 3% in one direction, and a theory of first order gives no value.

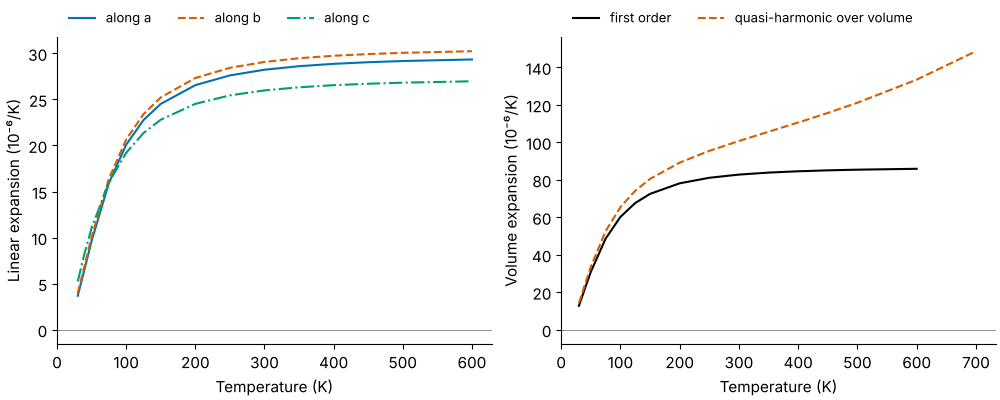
The coefficients of thermal expansion of S202, along the conventional cell's axes to first order (left) and of its volume (right). The first-order curves end before the strain from warming passes 1.7% in the mean or 3% in one direction. The quasi-harmonic curve ends where its least free energy leaves the volumes in the fit, or at 1,000 K.

#### The quasi-harmonic approximation over volume

At each of these volumes the cell's shape and the atoms were relaxed in the static potential, and the phonons were calculated again. Energies are in meV per atom, the static one being measured from the static minimum.

| Change (%) | Volume (Å³/atom) | Static energy | Static pressure (GPa) | Lowest mode (THz) | Mean (THz) | Phonons' free energy at 0 K | 300 K | 600 K | 900 K | In the fit |
| --- | --- | --- | --- | --- | --- | --- | --- | --- | --- | --- |
| −3.5 | 22.513 | 3.07 | 1.245 | 0.20 | 4.757 | 29.51 | −28.57 | −168.05 | −347.36 | yes |
| −2.0 | 22.863 | 0.98 | 0.683 | 0.19 | 4.648 | 28.83 | −30.46 | −171.67 | −352.75 | yes |
| −1.0 | 23.096 | 0.24 | 0.332 | 0.19 | 4.576 | 28.39 | −31.72 | −174.11 | −356.38 | yes |
| 0.0 | 23.330 | 0.00 | 0.000 | 0.19 | 4.506 | 27.95 | −33.00 | −176.56 | −360.04 | yes |
| 1.0 | 23.563 | 0.23 | −0.314 | 0.19 | 4.436 | 27.52 | −34.31 | −179.09 | −363.80 | yes |
| 2.0 | 23.796 | 0.91 | −0.611 | 0.19 | 4.368 | 27.09 | −35.61 | −181.61 | −367.56 | yes |
| 3.5 | 24.146 | 2.70 | −1.027 | 0.18 | 4.267 | 26.47 | −37.59 | −185.45 | −373.28 | yes |
| 5.0 | 24.496 | 5.37 | −1.408 | 0.18 | 4.171 | 25.88 | −39.55 | −189.24 | −378.94 | yes |
| 7.0 | 24.963 | 10.15 | −1.864 | 0.18 | 4.047 | 25.10 | −42.28 | −194.57 | −386.89 | yes |
| 9.5 | 25.546 | 17.81 | −2.314 | 0.17 | 3.921 | 24.32 | −45.53 | −200.96 | −396.44 | yes |

The static energy is fitted by a third-order Birch–Murnaghan curve, which gives the calculated pressures within 0.04 GPa, and the phonons' free energy by a parabola, which misses it at 300 K by at most 0.065 meV per atom. Their sum F is least at the equilibrium volume. There B = V·∂²F/∂V², α = (∂s/∂V)/B with s the entropy, and Cp = Cv + T·V·B·α².

| T (K) | Volume (Å³/atom) | B (GPa) | α volume (10⁻⁶/K) | The same to first order | Cp (J/(K mol of atoms)) |
| --- | --- | --- | --- | --- | --- |
| 0 | 23.5441 | 31.7 | 0.0 | 0.0 | 0.000 |
| 50 | 23.5585 | 31.4 | 33.5 | 30.8 | 8.956 |
| 75 | 23.5843 | 31.1 | 52.6 | 48.6 | 14.024 |
| 100 | 23.6192 | 30.7 | 65.4 | 60.2 | 17.437 |
| 125 | 23.6601 | 30.3 | 74.2 | 67.6 | 19.693 |
| 150 | 23.7064 | 29.9 | 80.5 | 72.5 | 21.227 |
| 200 | 23.8072 | 29.1 | 89.1 | 78.1 | 23.115 |
| 250 | 23.9179 | 28.3 | 95.4 | 81.0 | 24.231 |
| 300 | 24.0355 | 27.4 | 100.7 | 82.8 | 25.002 |
| 350 | 24.1598 | 26.5 | 105.6 | 83.8 | 25.609 |
| 400 | 24.2902 | 25.7 | 110.5 | 84.5 | 26.138 |
| 450 | 24.4282 | 24.8 | 115.7 | 85.0 | 26.635 |
| 500 | 24.5730 | 23.9 | 121.1 | 85.4 | 27.130 |
| 600 | 24.8877 | 22.0 | 133.4 | 85.8 | 28.189 |
| 700 | 25.2402 | 20.0 | 148.6 | none | 29.449 |

By 800 K the least free energy has left the volumes in the fit, and no value is given.

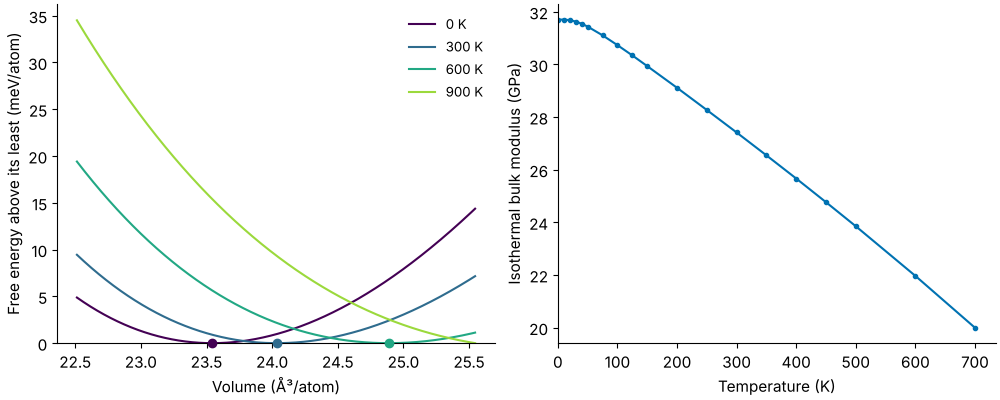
The fitted quasi-harmonic free energy of S202 against volume, each curve measured from its own lowest value, with a dot on each minimum that lies inside the range (left). The bulk modulus is the curvature at the minimum (right).

#### Error bars

The first-order calculation was repeated with a supercell of 756 atoms, a mesh of 6×6×4 and strains of ±1.0%. Its lowest mode is 0.28 THz. At 300 K the two runs give the following.

| Run | α along a (10⁻⁶/K) | along b | along c | α volume | γ = αBV/Cv | Static B (GPa) | Cp (J/(K mol of atoms)) | Entropy (J/(K mol of atoms)) |
| --- | --- | --- | --- | --- | --- | --- | --- | --- |
| Main | 28.22 | 29.07 | 25.98 | 82.75 | 1.59 | 32.30 | 24.63 | 36.86 |
| Repeated | 28.27 | 29.31 | 25.92 | 82.98 | 1.59 | 32.30 | 24.63 | 36.86 |

The fit over volume was repeated without an outer volume.

| Fit | B (GPa) | α volume (10⁻⁶/K) |
| --- | --- | --- |
| All volumes | 27.41 | 100.68 |
| Without the smallest | 27.55 | 100.30 |
| Without the largest | 27.29 | 101.67 |

| Value | Source | Arithmetic | Change |
| --- | --- | --- | --- |
| Volume expansion, first order (10⁻⁶/K) | supercell, mesh and strain | 82.98 − 82.75 | 0.23 |
| Volume expansion, first order (10⁻⁶/K) | the two theories | 100.68 − 82.75 | 17.93 |
| Volume expansion, quasi-harmonic over volume (10⁻⁶/K) | the two theories | 82.75 − 100.68 | −17.93 |
| Volume expansion, quasi-harmonic over volume (10⁻⁶/K) | the fit's range | 101.67 − 100.68 | 0.99 |
| Grüneisen parameter, αBV/Cv | supercell, mesh and strain | 1.59 − 1.59 | 0.00 |
| Grüneisen parameter, αBV/Cv | the two theories | 17.93 × 0.0192, which is BV/Cv in 10⁶ K | 0.34 |
| Cp (J/(K mol of atoms)) | supercell, mesh and strain | 24.63 − 24.63 | 0.00 |
| Cp (J/(K mol of atoms)) | the expansion's bar | 2 × 17.93/82.75 × 0.93, which is Cp − Cv | 0.40 |
| Vibrational entropy (J/(K mol of atoms)) | supercell, mesh and strain | 36.86 − 36.86 | 0.00 |
| Static bulk modulus (GPa) | supercell, mesh and strain | 32.30 − 32.30 | 0.00 |
| Bulk modulus, quasi-harmonic over volume (GPa) | the fit's range | 27.55 − 27.41 | 0.14 |

A value's bar is the root of the sum of the squares of its changes, and at least one in the last place that is printed.

### The polymorph's values

| At 300 K | Value | Error bar | The bar covers |
| --- | --- | --- | --- |
| Volume expansion, first order (10⁻⁶/K) | 82.8 | ±17.9 | supercell, mesh and strain; the two theories |
| Volume expansion, quasi-harmonic over volume (10⁻⁶/K) | 100.7 | ±18.0 | the two theories; the fit's range |
| Grüneisen parameter, αBV/Cv | 1.59 | ±0.34 | supercell, mesh and strain; the two theories |
| Cp (J/(K mol of atoms)) | 24.63 | ±0.40 | supercell, mesh and strain; the expansion's bar |
| Vibrational entropy (J/(K mol of atoms)) | 36.86 | ±0.01 | supercell, mesh and strain |
| Static bulk modulus (GPa) | 32.3 | ±0.1 | supercell, mesh and strain |
| Bulk modulus, quasi-harmonic over volume (GPa) | 27.4 | ±0.1 | the fit's range |
| Cp (J/(g K)) | 0.469 | ±0.008 | supercell, mesh and strain; the expansion's bar |
| Debye temperature of the hot limit, from the mean square frequency (K) | 309 | not calculated | nothing |

The linear expansion of S202 at 300 K, to first order and in 10⁻⁶/K, is:

| Run | Along a | Along b | Along c | Least principal value | Middle | Greatest |
| --- | --- | --- | --- | --- | --- | --- |
| Main | 28.2 | 29.1 | 26.0 | 23.8 | 28.6 | 30.4 |
| Repeated with other settings | 28.3 | 29.3 | 25.9 | 23.5 | 28.8 | 30.6 |

As a test, six supercells were drawn from the harmonic phonons' own distribution of displacements, with zero-point motion. This is the rms force that the harmonic constants miss in them, as a share of the whole, at the first of 100, 300 and 600 K where it passes 40%. The test's supercell is smaller than the phonons', and has harmonic constants of its own. A large share need not shift an element's mean frequency much.

| T (K) | All atoms of S202 | F | Na | Sr | Te |
| --- | --- | --- | --- | --- | --- |
| 600 | 48% | 51% | 52% | 34% | 46% |

No bar covers anharmonicity beyond the quasi-harmonic level or the functional's error. In S202 48% of the rms force at 600 K isn't harmonic, so its values at that temperature and above are rough. No separate long-range electric term is added to the phonons, so the splitting of longitudinal from transverse optical modes is missing at Γ and rough near it. Values above room temperature assume that the phase survives.

## Inelastic neutron scattering of polymorph S202

The phonons here are calculated in the learned interatomic potential that was used for the structure search.

A neutron that creates a phonon loses that phonon's energy, so the scattering at each momentum transfer Q maps the spectrum. For one mode of angular frequency ω and eigenvector e, the strength is |Σ b·exp(−Q·U·Q/2)·(Q·e)/√m|²·(n + 1)·ħ/(2ω). Σ runs over the primitive cell's N atoms, b is the natural element's coherent scattering length in pymatgen's table, U the atom's mean square displacement, m its mass and n the mode's occupation. The dynamical matrix is taken at Q with the atoms' positions in its phases, so e already holds the phase factor through which the atoms interfere. S(Q, E) is the sum of the strengths in an energy bin, averaged over the directions of Q, and divided by N and by the bin's width. Modes under 0.1 THz are left out.

### Polymorph S202

The phonons are the learned potential's, from a supercell of 1872 atoms. In each of 40 shells of Q, 0.25 1/Å thick, 100 vectors were drawn at random. The table gives S(Q, E) in thousandths of fm² per meV and atom, averaged over ranges of Q in 1/Å. Empty rows are skipped. Below the optical modes the scattering comes from few of the vectors, and is the least sure. Warming fills the low modes, but its thermal factor also weakens every one-phonon line, so the warm spectrum can lie under the cold one at high energies.

| Energy (meV) | 20 K, Q 0 to 2 | 20 K, Q 2 to 4 | 20 K, Q 4 to 6 | 20 K, Q 6 to 8 | 20 K, Q 8 to 10 | 300 K, Q 2 to 10 |
| --- | --- | --- | --- | --- | --- | --- |
| 0.0 to 1.2 | 0.2 | 16.3 | 27.1 | 7.9 | 16.9 | 138.6 |
| 1.2 to 2.4 | 0.3 | 7.3 | 25.9 | 49.2 | 60.8 | 184.9 |
| 2.4 to 3.7 | 1.2 | 16.9 | 17.7 | 45.8 | 85.8 | 167.6 |
| 3.7 to 4.9 | 1.3 | 15.4 | 46.5 | 85.7 | 104.3 | 200.2 |
| 4.9 to 6.1 | 2.4 | 31.5 | 66.7 | 129.4 | 216.2 | 285.7 |
| 6.1 to 7.3 | 4.0 | 40.2 | 90.9 | 172.3 | 256.8 | 305.6 |
| 7.3 to 8.6 | 3.6 | 42.0 | 95.5 | 167.0 | 256.1 | 272.2 |
| 8.6 to 9.8 | 2.5 | 26.4 | 64.7 | 117.6 | 175.7 | 161.0 |
| 9.8 to 11.0 | 3.7 | 35.8 | 90.4 | 160.7 | 229.9 | 190.7 |
| 11.0 to 12.2 | 3.9 | 37.5 | 90.1 | 163.0 | 227.4 | 181.0 |
| 12.2 to 13.4 | 3.8 | 31.1 | 76.3 | 132.7 | 188.9 | 129.4 |
| 13.4 to 14.7 | 4.2 | 32.7 | 80.4 | 137.0 | 202.5 | 126.8 |
| 14.7 to 15.9 | 4.9 | 34.8 | 81.3 | 150.3 | 218.3 | 132.9 |
| 15.9 to 17.1 | 4.6 | 29.5 | 73.3 | 129.2 | 189.9 | 110.7 |
| 17.1 to 18.3 | 4.4 | 29.1 | 73.6 | 127.5 | 184.4 | 104.8 |
| 18.3 to 19.5 | 3.3 | 23.3 | 57.9 | 99.9 | 142.1 | 77.8 |
| 19.5 to 20.8 | 3.0 | 22.8 | 52.7 | 90.3 | 134.7 | 68.6 |
| 20.8 to 22.0 | 5.0 | 33.4 | 81.2 | 138.5 | 207.2 | 102.1 |
| 22.0 to 23.2 | 5.3 | 32.9 | 88.8 | 158.0 | 214.9 | 109.0 |
| 23.2 to 24.4 | 3.6 | 24.0 | 60.4 | 104.6 | 147.3 | 72.8 |
| 24.4 to 25.7 | 3.3 | 20.8 | 53.3 | 87.8 | 126.2 | 60.4 |
| 25.7 to 26.9 | 3.0 | 17.9 | 45.5 | 76.6 | 108.4 | 52.1 |
| 26.9 to 28.1 | 2.3 | 15.0 | 36.6 | 64.7 | 85.3 | 41.7 |
| 28.1 to 29.3 | 2.1 | 11.3 | 31.4 | 55.8 | 74.6 | 34.8 |
| 29.3 to 30.5 | 1.5 | 7.4 | 20.9 | 37.4 | 49.8 | 22.5 |
| 30.5 to 31.8 | 1.3 | 6.9 | 16.9 | 29.3 | 38.9 | 18.0 |
| 31.8 to 33.0 | 2.7 | 13.2 | 39.0 | 64.2 | 86.7 | 38.9 |
| 33.0 to 34.2 | 1.3 | 7.1 | 19.0 | 31.8 | 44.9 | 20.5 |
| 34.2 to 35.4 | 1.7 | 10.4 | 26.4 | 44.7 | 71.5 | 30.1 |
| 35.4 to 36.7 | 1.4 | 7.1 | 19.8 | 34.5 | 45.5 | 21.4 |
| 36.7 to 37.9 | 0.7 | 5.7 | 11.6 | 22.8 | 33.7 | 14.3 |
| 37.9 to 39.1 | 0.7 | 4.2 | 12.4 | 20.0 | 29.9 | 12.7 |
| 39.1 to 40.3 | 0.8 | 3.4 | 10.3 | 17.0 | 22.2 | 9.6 |
| 45.2 to 46.4 | 0.4 | 2.2 | 5.2 | 9.6 | 12.2 | 5.2 |
| 46.4 to 47.7 | 0.5 | 2.1 | 7.1 | 11.5 | 14.6 | 6.3 |

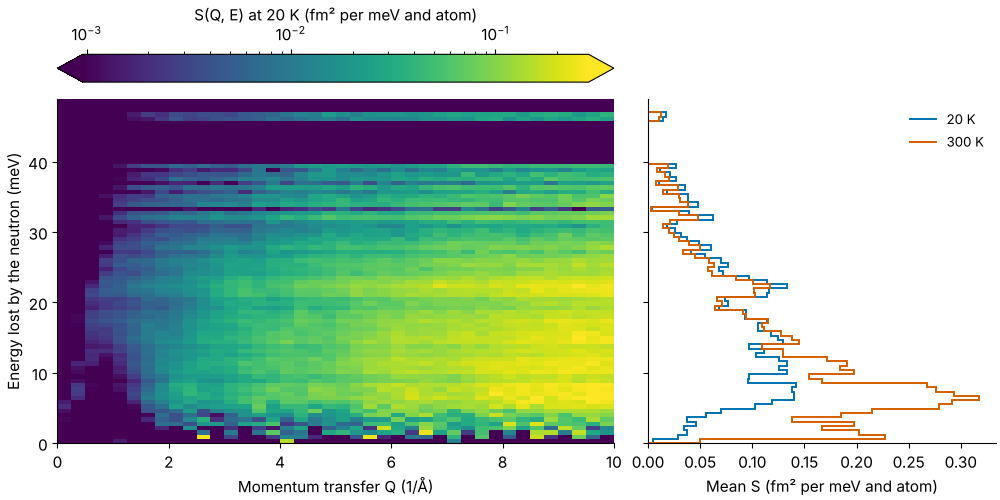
The coherent one-phonon scattering by a powder of S202 at 20 K (left, on a logarithmic scale), and its mean over Q from 2 to 10 1/Å at two temperatures (right). The speckle comes from sampling 100 vectors in each shell of Q.

These are the peaks of the mean spectrum at 20 K. A peak is a bin, 0.61 meV wide, that stands over three combined standard errors above the dip between it and any higher one. The search starts after the first bin that lies wholly above 0.1 THz, and at most the ten highest are listed.

| Energy (meV) | THz | S (fm² per meV and atom) | Standard error of S over ten batches of directions |
| --- | --- | --- | --- |
| 8.2 | 1.99 | 0.1421 | ±0.0017 |
| 11.3 | 2.73 | 0.1336 | ±0.0014 |
| 13.1 | 3.18 | 0.1114 | ±0.0018 |
| 14.4 | 3.47 | 0.1290 | ±0.0022 |
| 17.4 | 4.21 | 0.1142 | ±0.0020 |
| 22.3 | 5.39 | 0.1331 | ±0.0017 |
| 25.4 | 6.13 | 0.0765 | ±0.0019 |
| 27.8 | 6.72 | 0.0599 | ±0.0012 |
| 32.1 | 7.76 | 0.0619 | ±0.0014 |
| 33.9 | 8.20 | 0.0477 | ±0.0016 |

### Limits

As a test, six supercells were drawn from the harmonic phonons' own distribution of displacements, with zero-point motion. This is the rms force that the harmonic constants miss in them, as a share of the whole, at the first of 100, 300 and 600 K where it passes 40%. The test's supercell is smaller than the phonons', and has harmonic constants of its own. A large share need not shift an element's mean frequency much.

| T (K) | All atoms of S202 | F | Na | Sr | Te |
| --- | --- | --- | --- | --- | --- |
| 600 | 48% | 51% | 52% | 34% | 46% |

The bars cover the sampling alone. Incoherent scattering, absorption, scattering by several phonons and the modes' widths are left out, as is which Q and E an instrument can reach. In S202 48% of the rms force at 600 K isn't harmonic, so its values at that temperature and above are rough. No separate long-range electric term is added to the phonons, so the splitting of longitudinal from transverse optical modes is missing at Γ and rough near it.

## Powder patterns and thermal motion of polymorph S202

DFT here is VASP in r²SCAN+rVV10.

The phonons here are calculated in the learned interatomic potential that was used for the structure search.

A powder pattern is how a laboratory would recognise the phase. The lines' places follow from the cell by Bragg's law, λ = 2d sin θ, and their strengths from the structure factor F = Σ f·exp(−2π² g·U·g)·exp(2πi g·r), summed over the atoms. Here g is the reciprocal vector of length 1/d, r an atom's place, U its tensor of mean square displacements, and f its scattering strength. For X-rays f starts at the atomic number and falls with sin θ/λ, and for neutrons it's a fixed length, which doesn't grow with the atomic number. Both come from standard tables for neutral, natural atoms. The wavelength is set to λ = 1.5406 Å (copper Kα₁) throughout.

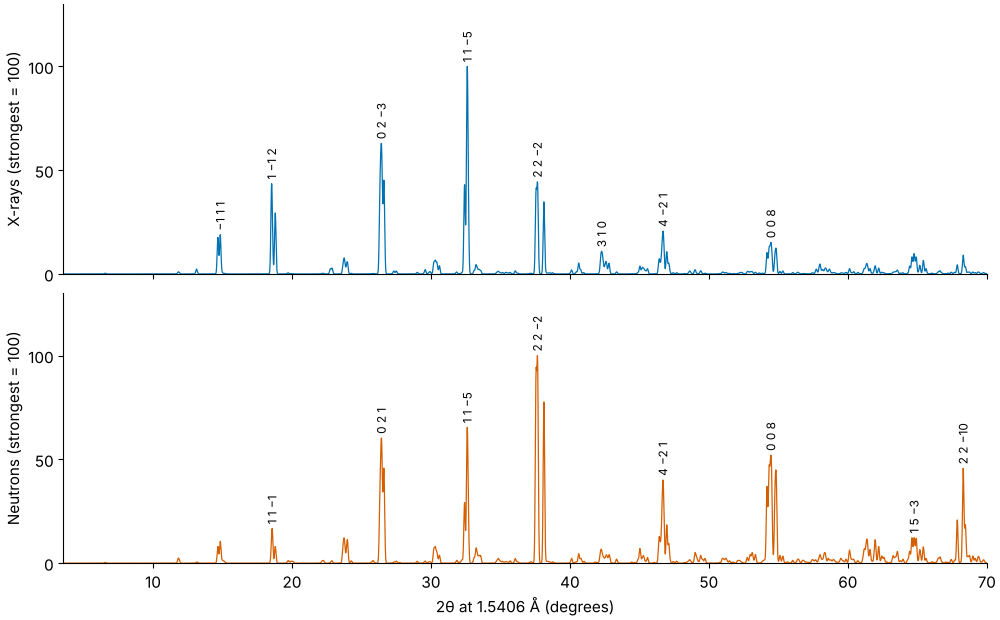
The calculated powder pattern of S202, for X-rays (top) and neutrons (bottom). Lines are given a full width of 0.12°, and some strong peaks are labelled, in the conventional cell of S202, by the reflection that adds the most at their top.

### Polymorph S202

DFT's static cell, in P1, has a = 8.141, b = 8.156 and c = 14.148 Å, with α = 101.6°, β = 100.4° and γ = 109.1°. The thermal strain comes from the learned potential's phonons in twelve strained cells. To first order it is the elastic compliance times Σ E·γ/V, where E is a mode's energy with its zero-point part, γ its Grüneisen tensor and V the volume. At 300 K that gives 0.94%, 0.97% and 0.86% along a, b and c. The cell then has a = 8.217, b = 8.234 and c = 14.270 Å, with α = 101.7°, β = 100.3° and γ = 109.1°, which is 2.8% larger in volume. The fractional coordinates are left as DFT's.

#### Thermal motion

An atom of mass m has U = Σ E·e·e*/(m·ω²), averaged over the mesh's wave vectors and summed over the branches, where E is a mode's energy with its zero-point part and e the atom's part of its eigenvector. These come from the learned potential's harmonic phonons, on a mesh of 10×10×6. A finite mesh misses a little of the longest waves' motion. At 300 K the distinct sites have the following, in Å², with B = 8π²U for the mean.

| Element and Wyckoff letter | x | y | z | Least U | Middle | Greatest | Mean U | B |
| --- | --- | --- | --- | --- | --- | --- | --- | --- |
| F a | 0.4425 | 0.7016 | 0.1403 | 0.0123 | 0.0182 | 0.0192 | 0.0166 | 1.31 |
| F a | 0.6930 | 0.9410 | 0.6363 | 0.0113 | 0.0156 | 0.0171 | 0.0147 | 1.16 |
| F a | 0.5564 | 0.3058 | 0.8658 | 0.0120 | 0.0159 | 0.0188 | 0.0156 | 1.23 |
| F a | 0.2823 | 0.0363 | 0.3576 | 0.0115 | 0.0151 | 0.0181 | 0.0149 | 1.18 |
| F a | 0.9340 | 0.1903 | 0.1324 | 0.0120 | 0.0168 | 0.0187 | 0.0158 | 1.25 |
| F a | 0.1840 | 0.4395 | 0.6210 | 0.0149 | 0.0172 | 0.0187 | 0.0169 | 1.34 |
| F a | 0.0609 | 0.8127 | 0.8733 | 0.0118 | 0.0164 | 0.0180 | 0.0154 | 1.21 |
| F a | 0.8313 | 0.5743 | 0.3759 | 0.0115 | 0.0145 | 0.0180 | 0.0147 | 1.16 |
| Na a | 0.1320 | 0.1040 | 0.2320 | 0.0148 | 0.0214 | 0.0287 | 0.0216 | 1.70 |
| Na a | 0.5997 | 0.1327 | 0.7330 | 0.0131 | 0.0239 | 0.0248 | 0.0206 | 1.63 |
| Na a | 0.4302 | 0.9065 | 0.2774 | 0.0127 | 0.0238 | 0.0375 | 0.0247 | 1.95 |
| Na a | 0.8703 | 0.8982 | 0.7701 | 0.0143 | 0.0206 | 0.0234 | 0.0194 | 1.53 |
| Na a | 0.4194 | 0.7132 | 0.6267 | 0.0157 | 0.0191 | 0.0341 | 0.0230 | 1.82 |
| Na a | 0.2054 | 0.4200 | 0.1286 | 0.0195 | 0.0202 | 0.0459 | 0.0285 | 2.25 |
| Na a | 0.2876 | 0.0946 | 0.8849 | 0.0181 | 0.0183 | 0.0375 | 0.0246 | 1.95 |
| Na a | 0.0760 | 0.7903 | 0.3643 | 0.0122 | 0.0214 | 0.0317 | 0.0218 | 1.72 |
| Na a | 0.6236 | 0.5935 | 0.2353 | 0.0180 | 0.0225 | 0.0269 | 0.0224 | 1.77 |
| Na a | 0.1102 | 0.6373 | 0.7444 | 0.0155 | 0.0189 | 0.0226 | 0.0190 | 1.50 |
| Na a | 0.8652 | 0.3525 | 0.2608 | 0.0136 | 0.0194 | 0.0342 | 0.0224 | 1.77 |
| Na a | 0.3688 | 0.3973 | 0.7667 | 0.0167 | 0.0219 | 0.0243 | 0.0210 | 1.66 |
| Na a | 0.9203 | 0.1986 | 0.6271 | 0.0160 | 0.0210 | 0.0313 | 0.0228 | 1.80 |
| Na a | 0.7106 | 0.9093 | 0.1225 | 0.0177 | 0.0201 | 0.0434 | 0.0271 | 2.14 |
| Na a | 0.7890 | 0.5934 | 0.8840 | 0.0179 | 0.0191 | 0.0328 | 0.0233 | 1.84 |
| Na a | 0.9816 | 0.4799 | 0.4938 | 0.0144 | 0.0219 | 0.0411 | 0.0258 | 2.04 |
| Sr a | 0.2500 | 0.7533 | 0.0058 | 0.0098 | 0.0106 | 0.0147 | 0.0117 | 0.93 |
| Sr a | 0.2847 | 0.2414 | 0.4968 | 0.0102 | 0.0130 | 0.0136 | 0.0123 | 0.97 |
| Sr a | 0.7464 | 0.2462 | 0.9978 | 0.0096 | 0.0106 | 0.0144 | 0.0116 | 0.91 |
| Sr a | 0.7338 | 0.7493 | 0.4959 | 0.0095 | 0.0125 | 0.0135 | 0.0119 | 0.94 |
| Te a | 0.9423 | 0.6703 | 0.1275 | 0.0105 | 0.0121 | 0.0178 | 0.0135 | 1.06 |
| Te a | 0.1716 | 0.9456 | 0.6297 | 0.0112 | 0.0120 | 0.0181 | 0.0138 | 1.09 |
| Te a | 0.3071 | 0.5511 | 0.3742 | 0.0115 | 0.0129 | 0.0173 | 0.0139 | 1.10 |
| Te a | 0.5396 | 0.8202 | 0.8679 | 0.0108 | 0.0111 | 0.0166 | 0.0129 | 1.02 |
| Te a | 0.4485 | 0.1790 | 0.1273 | 0.0108 | 0.0116 | 0.0183 | 0.0135 | 1.07 |
| Te a | 0.6948 | 0.4659 | 0.6380 | 0.0110 | 0.0113 | 0.0169 | 0.0131 | 1.03 |
| Te a | 0.8403 | 0.0573 | 0.3771 | 0.0111 | 0.0118 | 0.0179 | 0.0136 | 1.07 |
| Te a | 0.0459 | 0.3265 | 0.8683 | 0.0110 | 0.0112 | 0.0171 | 0.0131 | 1.03 |

| T (K) | Mean U of F | Mean U of Na | Mean U of Sr | Mean U of Te |
| --- | --- | --- | --- | --- |
| 0 | 0.0047 | 0.0055 | 0.0020 | 0.0018 |
| 100 | 0.0068 | 0.0091 | 0.0043 | 0.0047 |
| 200 | 0.0109 | 0.0158 | 0.0080 | 0.0090 |
| 300 | 0.0156 | 0.0230 | 0.0119 | 0.0134 |
| 400 | 0.0204 | 0.0303 | 0.0157 | 0.0178 |
| 600 | 0.0301 | 0.0451 | 0.0235 | 0.0267 |
| 900 | 0.0449 | 0.0674 | 0.0352 | 0.0400 |

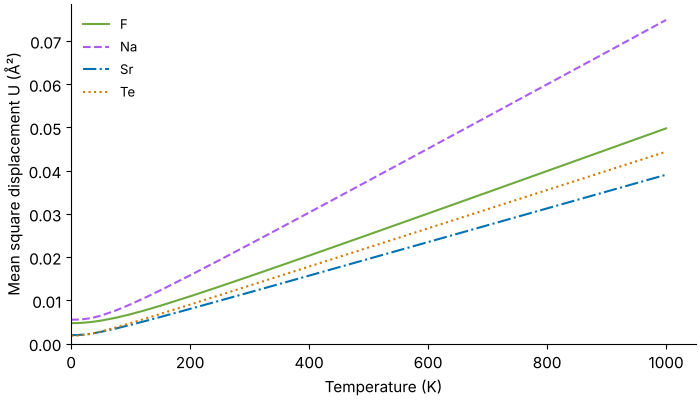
The harmonic mean square displacement along one direction in S202, averaged over directions and over each element's atoms. What remains at 0 K is zero-point motion.

#### The strongest X-ray line, worked through

For 1 1 −5, d = 2.7444 Å, so 2θ = 32.60° and sin θ/λ = 0.1822 per Å. Each element's sum is over its atoms in the calculated cell of 36, and holds their phases and thermal factors.

| Element | f (electrons) | Sum, real part | Imaginary part |
| --- | --- | --- | --- |
| F | 7.02 | −7.493 | 0.154 |
| Na | 8.58 | 14.295 | −0.830 |
| Sr | 30.76 | 3.840 | 0.140 |
| Te | 42.74 | 7.647 | −0.269 |

Adding f times each sum gives |F| = 515.2 electrons. The line's strength is |F|² times the number of equivalent reflections, 2, times the Lorentz and polarisation factor (1 + cos²2θ)/(sin²θ·cos θ) = 22.6. Neutrons have the same form without the factor 1 + cos²2θ.

#### Lines

From 2θ = 3.1° to 70°, 227 distinct reflections reach 1% of the strongest for X-rays or for neutrons. These are the 150 strongest. Reflections that overlap are listed apart.

| h k l | d (Å) | 2θ (°) | Equivalents | X-ray F (electrons) | X-ray strength (strongest = 100) | Neutron F (fm) | Neutron strength (strongest = 100) |
| --- | --- | --- | --- | --- | --- | --- | --- |
| 0 0 2 | 6.7374 | 13.13 | 2 | 46.1 | 5.3 | 3.7 | 0.4 |
| 1 −1 1 | 6.0342 | 14.67 | 2 | 142.9 | 40.7 | 19.6 | 8.7 |
| −1 1 1 | 5.9650 | 14.84 | 2 | 149.9 | 43.8 | 22.6 | 11.4 |
| 1 −1 2 | 4.7855 | 18.53 | 2 | 256.2 | 81.2 | 18.7 | 5.0 |
| 1 1 −1 | 4.7714 | 18.58 | 2 | 161.1 | 31.9 | 32.6 | 15.2 |
| −1 1 2 | 4.7168 | 18.80 | 2 | 238.7 | 68.4 | 25.0 | 8.7 |
| 1 1 1 | 3.9046 | 22.76 | 2 | 82.3 | 5.5 | 4.9 | 0.2 |
| 1 1 −3 | 3.8831 | 22.88 | 2 | 85.3 | 5.8 | 5.4 | 0.3 |
| 1 −1 3 | 3.7560 | 23.67 | 2 | 100.4 | 7.5 | 27.5 | 6.8 |
| 2 0 0 | 3.7437 | 23.75 | 2 | 96.0 | 6.8 | 23.3 | 4.8 |
| 0 2 −2 | 3.7417 | 23.76 | 2 | 93.5 | 6.5 | 23.7 | 5.0 |
| 0 2 0 | 3.7344 | 23.81 | 2 | 82.7 | 5.0 | 19.2 | 3.3 |
| 2 0 −2 | 3.7177 | 23.92 | 2 | 88.1 | 5.7 | 20.9 | 3.8 |
| −1 1 3 | 3.7061 | 23.99 | 2 | 118.9 | 10.2 | 34.1 | 10.1 |
| 2 0 1 | 3.3831 | 26.32 | 2 | 325.4 | 63.0 | 57.6 | 24.2 |
| 0 2 −3 | 3.3746 | 26.39 | 2 | 333.8 | 66.0 | 60.0 | 26.1 |
| 0 0 4 | 3.3687 | 26.44 | 2 | 265.5 | 41.6 | 54.9 | 21.7 |
| 0 2 1 | 3.3640 | 26.47 | 2 | 352.3 | 73.0 | 67.4 | 32.7 |
| 2 −2 0 | 3.3500 | 26.59 | 2 | 249.9 | 36.4 | 51.7 | 19.1 |
| 2 0 −3 | 3.3449 | 26.63 | 2 | 358.3 | 74.6 | 68.9 | 33.8 |
| 2 −2 1 | 3.2621 | 27.32 | 2 | 66.2 | 2.4 | 5.2 | 0.2 |
| −2 2 1 | 3.2401 | 27.51 | 2 | 78.5 | 3.3 | 12.7 | 1.1 |
| 2 −2 2 | 3.0171 | 29.58 | 2 | 102.5 | 4.9 | 13.7 | 1.1 |
| −2 2 2 | 2.9825 | 29.94 | 2 | 73.5 | 2.4 | 10.8 | 0.7 |
| 2 0 2 | 2.9565 | 30.21 | 2 | 163.7 | 11.9 | 34.8 | 6.8 |
| 0 2 −4 | 2.9461 | 30.31 | 2 | 173.8 | 13.3 | 36.9 | 7.6 |
| 0 2 2 | 2.9355 | 30.43 | 2 | 157.2 | 10.8 | 30.2 | 5.0 |
| 2 0 −4 | 2.9183 | 30.61 | 2 | 142.7 | 8.8 | 26.4 | 3.8 |
| 1 1 3 | 2.7595 | 32.42 | 2 | 510.7 | 99.5 | 80.2 | 31.6 |
| 1 −3 1 | 2.7447 | 32.60 | 2 | 493.4 | 91.7 | 75.3 | 27.6 |
| 1 1 −5 | 2.7444 | 32.60 | 2 | 515.2 | 100.0 | 80.9 | 31.8 |
| −3 1 1 | 2.7388 | 32.67 | 2 | 485.3 | 88.3 | 73.7 | 26.3 |
| 2 −2 3 | 2.7041 | 33.10 | 2 | 98.0 | 3.5 | 23.7 | 2.7 |
| 1 −3 2 | 2.6939 | 33.23 | 2 | 117.6 | 5.0 | 28.8 | 3.9 |
| 3 −1 0 | 2.6919 | 33.26 | 2 | 105.2 | 4.0 | 27.0 | 3.4 |
| 1 −3 0 | 2.6850 | 33.34 | 2 | 109.5 | 4.3 | 26.2 | 3.2 |
| −3 1 2 | 2.6760 | 33.46 | 2 | 113.9 | 4.6 | 27.8 | 3.6 |
| −2 2 3 | 2.6669 | 33.58 | 2 | 103.3 | 3.8 | 28.4 | 3.7 |
| 2 −2 4 | 2.3927 | 37.56 | 2 | 558.5 | 86.2 | 156.9 | 92.3 |
| 2 2 −2 | 2.3857 | 37.67 | 2 | 587.2 | 94.7 | 163.8 | 100.0 |
| −2 2 4 | 2.3584 | 38.13 | 2 | 548.3 | 80.4 | 152.4 | 84.7 |
| 0 0 6 | 2.2458 | 40.12 | 2 | 131.7 | 4.1 | 27.1 | 2.4 |
| 2 0 4 | 2.2276 | 40.46 | 2 | 102.4 | 2.5 | 14.1 | 0.7 |
| 0 2 −6 | 2.2192 | 40.62 | 2 | 102.3 | 2.4 | 14.2 | 0.7 |
| 3 1 −1 | 2.2190 | 40.62 | 2 | 107.9 | 2.7 | 17.8 | 1.0 |
| 1 3 −1 | 2.2186 | 40.63 | 2 | 124.6 | 3.6 | 23.2 | 1.8 |
| 1 3 −3 | 2.2182 | 40.64 | 2 | 123.4 | 3.5 | 21.5 | 1.5 |
| 3 1 −3 | 2.2116 | 40.77 | 2 | 109.4 | 2.8 | 21.5 | 1.5 |
| 3 −1 3 | 2.1410 | 42.17 | 2 | 120.8 | 3.1 | 29.5 | 2.6 |
| 1 −1 6 | 2.1387 | 42.22 | 2 | 181.2 | 7.0 | 25.7 | 2.0 |
| 3 1 0 | 2.1372 | 42.25 | 2 | 214.5 | 9.8 | 13.6 | 0.6 |
| 1 −3 5 | 2.1367 | 42.26 | 2 | 115.1 | 2.8 | 33.1 | 3.3 |
| 1 3 0 | 2.1338 | 42.32 | 2 | 192.8 | 7.9 | 23.1 | 1.6 |
| 1 3 −4 | 2.1329 | 42.34 | 2 | 209.5 | 9.3 | 17.1 | 0.9 |
| 3 −3 2 | 2.1291 | 42.42 | 2 | 161.2 | 5.5 | 27.9 | 2.4 |
| 3 1 −4 | 2.1240 | 42.53 | 2 | 188.1 | 7.4 | 25.8 | 2.0 |
| −1 1 6 | 2.1201 | 42.61 | 2 | 205.9 | 8.9 | 16.0 | 0.8 |
| −1 3 3 | 2.1190 | 42.63 | 2 | 120.5 | 3.0 | 32.4 | 3.1 |
| 2 −2 5 | 2.1148 | 42.72 | 2 | 99.8 | 2.1 | 23.6 | 1.7 |
| −3 3 2 | 2.1108 | 42.81 | 2 | 201.4 | 8.4 | 14.4 | 0.6 |
| −3 1 5 | 2.1095 | 42.84 | 2 | 125.1 | 3.2 | 32.6 | 3.2 |
| −2 2 5 | 2.0852 | 43.36 | 2 | 102.2 | 2.1 | 24.4 | 1.7 |
| 1 3 1 | 2.0116 | 45.03 | 2 | 94.6 | 1.7 | 33.7 | 3.1 |
| 3 −3 3 | 2.0114 | 45.04 | 2 | 179.8 | 6.0 | 32.1 | 2.8 |
| 2 −4 2 | 2.0052 | 45.18 | 2 | 148.7 | 4.0 | 21.9 | 1.3 |
| 4 −2 0 | 2.0032 | 45.23 | 2 | 136.7 | 3.4 | 18.7 | 0.9 |
| 3 1 −5 | 2.0005 | 45.29 | 2 | 92.3 | 1.6 | 30.3 | 2.5 |
| 2 −4 0 | 1.9989 | 45.33 | 2 | 147.6 | 4.0 | 19.0 | 1.0 |
| −4 2 2 | 1.9941 | 45.45 | 2 | 132.6 | 3.2 | 16.7 | 0.7 |
| −3 3 3 | 1.9883 | 45.59 | 2 | 173.6 | 5.4 | 32.6 | 2.8 |
| 2 0 5 | 1.9551 | 46.41 | 2 | 277.9 | 13.3 | 63.4 | 10.4 |
| 2 2 2 | 1.9523 | 46.48 | 2 | 210.8 | 7.6 | 52.8 | 7.2 |
| 0 2 −7 | 1.9481 | 46.58 | 2 | 281.5 | 13.5 | 64.8 | 10.8 |
| 0 4 −2 | 1.9454 | 46.65 | 2 | 195.7 | 6.5 | 49.2 | 6.2 |
| 2 −4 3 | 1.9446 | 46.67 | 2 | 278.7 | 13.2 | 70.6 | 12.7 |
| 4 −2 1 | 1.9441 | 46.69 | 2 | 285.4 | 13.9 | 72.3 | 13.3 |
| 0 2 5 | 1.9420 | 46.74 | 2 | 270.4 | 12.4 | 59.4 | 9.0 |
| 2 2 −6 | 1.9416 | 46.75 | 2 | 214.8 | 7.8 | 53.6 | 7.3 |
| 4 0 −2 | 1.9412 | 46.76 | 2 | 205.0 | 7.1 | 51.4 | 6.7 |
| −2 4 1 | 1.9332 | 46.96 | 2 | 261.3 | 11.5 | 64.2 | 10.4 |
| 2 0 −7 | 1.9330 | 46.97 | 2 | 273.3 | 12.5 | 61.2 | 9.5 |
| −4 2 3 | 1.9275 | 47.11 | 2 | 252.4 | 10.6 | 61.9 | 9.6 |
| 1 −1 7 | 1.8573 | 49.01 | 2 | 165.3 | 4.2 | 45.0 | 4.8 |
| −1 1 7 | 1.8431 | 49.41 | 2 | 146.8 | 3.2 | 38.4 | 3.4 |
| 2 0 6 | 1.7337 | 52.76 | 2 | 89.2 | 1.0 | 31.6 | 2.1 |
| 0 2 6 | 1.7229 | 53.12 | 2 | 102.1 | 1.3 | 41.6 | 3.6 |
| 2 0 −8 | 1.7157 | 53.36 | 2 | 103.7 | 1.3 | 42.4 | 3.7 |
| 4 0 2 | 1.6915 | 54.18 | 2 | 439.3 | 23.4 | 140.5 | 39.3 |
| 0 4 −6 | 1.6873 | 54.33 | 2 | 463.7 | 25.9 | 149.5 | 44.3 |
| 0 0 8 | 1.6843 | 54.43 | 2 | 451.4 | 24.4 | 140.2 | 38.8 |
| 0 4 2 | 1.6820 | 54.51 | 2 | 445.3 | 23.7 | 139.8 | 38.5 |
| 4 −4 0 | 1.6750 | 54.76 | 2 | 391.5 | 18.1 | 128.9 | 32.5 |
| 4 0 −6 | 1.6725 | 54.85 | 2 | 442.7 | 23.1 | 141.3 | 39.0 |
| 4 −4 1 | 1.6652 | 55.11 | 2 | 155.4 | 2.8 | 45.4 | 4.0 |
| −4 4 1 | 1.6593 | 55.32 | 2 | 159.4 | 2.9 | 43.2 | 3.6 |
| 3 1 4 | 1.5963 | 57.70 | 2 | 151.5 | 2.4 | 24.5 | 1.1 |
| 3 −3 6 | 1.5952 | 57.75 | 2 | 180.7 | 3.4 | 6.6 | 0.1 |
| 1 3 4 | 1.5897 | 57.97 | 2 | 178.4 | 3.3 | 12.8 | 0.3 |
| 1 −5 4 | 1.5888 | 58.00 | 2 | 150.9 | 2.4 | 24.0 | 1.0 |
| 1 3 −8 | 1.5887 | 58.01 | 2 | 164.6 | 2.8 | 24.2 | 1.0 |
| 1 −5 0 | 1.5840 | 58.20 | 2 | 171.4 | 3.0 | 13.7 | 0.3 |
| 3 −5 1 | 1.5816 | 58.29 | 2 | 72.8 | 0.5 | 42.2 | 3.2 |
| 3 1 −8 | 1.5799 | 58.36 | 2 | 189.8 | 3.7 | 13.8 | 0.3 |
| −5 3 1 | 1.5793 | 58.38 | 2 | 80.1 | 0.7 | 38.9 | 2.7 |
| −5 1 4 | 1.5777 | 58.45 | 2 | 189.1 | 3.6 | 9.0 | 0.1 |
| −3 3 6 | 1.5723 | 58.67 | 2 | 174.5 | 3.1 | 8.3 | 0.1 |
| 1 −5 5 | 1.5374 | 60.14 | 2 | 165.1 | 2.6 | 31.9 | 1.7 |
| −1 5 1 | 1.5309 | 60.42 | 2 | 160.5 | 2.4 | 33.4 | 1.9 |
| 4 −2 5 | 1.5140 | 61.17 | 2 | 177.5 | 2.9 | 41.0 | 2.8 |
| 2 −2 8 | 1.5136 | 61.18 | 2 | 160.2 | 2.4 | 46.7 | 3.6 |
| 2 −4 7 | 1.5117 | 61.27 | 2 | 192.2 | 3.4 | 46.4 | 3.5 |
| 4 2 −1 | 1.5104 | 61.33 | 2 | 206.0 | 3.9 | 45.4 | 3.4 |
| 2 4 −1 | 1.5097 | 61.36 | 2 | 237.3 | 5.2 | 59.7 | 5.9 |
| 4 −4 4 | 1.5085 | 61.41 | 2 | 132.4 | 1.6 | 39.6 | 2.6 |
| 2 4 −5 | 1.5081 | 61.43 | 2 | 222.1 | 4.5 | 51.4 | 4.3 |
| 4 2 −5 | 1.5045 | 61.59 | 2 | 250.0 | 5.7 | 64.0 | 6.7 |
| 3 −5 4 | 1.4973 | 61.92 | 2 | 128.8 | 1.5 | 37.6 | 2.3 |
| 5 −3 2 | 1.4972 | 61.93 | 2 | 135.5 | 1.6 | 38.9 | 2.4 |
| −2 2 8 | 1.4962 | 61.97 | 2 | 166.2 | 2.5 | 45.6 | 3.4 |
| −2 4 5 | 1.4958 | 61.99 | 2 | 223.0 | 4.4 | 58.5 | 5.5 |
| −4 4 4 | 1.4913 | 62.20 | 2 | 138.3 | 1.7 | 38.8 | 2.4 |
| −4 2 7 | 1.4908 | 62.22 | 2 | 233.7 | 4.8 | 62.0 | 6.2 |
| −3 5 2 | 1.4863 | 62.43 | 2 | 134.5 | 1.6 | 44.0 | 3.1 |
| −5 3 4 | 1.4827 | 62.60 | 2 | 120.0 | 1.3 | 41.1 | 2.7 |
| 3 1 5 | 1.4691 | 63.25 | 2 | 129.2 | 1.4 | 40.5 | 2.6 |
| 1 3 −9 | 1.4620 | 63.59 | 2 | 144.5 | 1.8 | 42.1 | 2.8 |
| 3 −1 7 | 1.4445 | 64.45 | 2 | 324.0 | 8.6 | 61.8 | 5.8 |
| 3 3 1 | 1.4415 | 64.60 | 2 | 350.5 | 10.0 | 68.9 | 7.2 |
| 1 −3 9 | 1.4410 | 64.63 | 2 | 335.3 | 9.2 | 63.6 | 6.2 |
| 5 −3 3 | 1.4386 | 64.75 | 2 | 278.1 | 6.3 | 46.1 | 3.2 |
| 3 −5 5 | 1.4381 | 64.77 | 2 | 290.9 | 6.9 | 48.7 | 3.6 |
| 1 5 −3 | 1.4380 | 64.78 | 2 | 347.1 | 9.8 | 65.9 | 6.6 |
| 5 1 −3 | 1.4355 | 64.91 | 2 | 330.6 | 8.8 | 62.0 | 5.8 |
| 3 3 −7 | 1.4350 | 64.93 | 2 | 359.4 | 10.4 | 69.9 | 7.4 |
| −1 3 7 | 1.4302 | 65.18 | 2 | 319.9 | 8.2 | 56.2 | 4.8 |
| −3 5 3 | 1.4252 | 65.43 | 2 | 279.8 | 6.2 | 42.8 | 2.7 |
| −3 1 9 | 1.4251 | 65.44 | 2 | 320.3 | 8.2 | 55.8 | 4.7 |
| −5 3 5 | 1.4215 | 65.63 | 2 | 273.9 | 5.9 | 41.1 | 2.5 |
| 2 −4 8 | 1.4025 | 66.63 | 2 | 175.8 | 2.4 | 42.2 | 2.6 |
| 2 2 6 | 1.3798 | 67.87 | 2 | 371.1 | 10.1 | 125.8 | 22.5 |
| 2 −6 2 | 1.3723 | 68.29 | 2 | 337.1 | 8.3 | 122.0 | 21.0 |
| 2 2 −10 | 1.3722 | 68.30 | 2 | 386.8 | 10.9 | 134.2 | 25.4 |
| 5 −3 4 | 1.3719 | 68.32 | 2 | 124.5 | 1.1 | 38.9 | 2.1 |
| 3 −5 6 | 1.3711 | 68.36 | 2 | 144.7 | 1.5 | 43.7 | 2.7 |
| −6 2 2 | 1.3694 | 68.46 | 2 | 317.3 | 7.3 | 115.4 | 18.7 |
| 2 −6 3 | 1.3664 | 68.63 | 2 | 143.8 | 1.5 | 45.7 | 2.9 |
| 2 −6 1 | 1.3641 | 68.76 | 2 | 131.4 | 1.2 | 39.4 | 2.2 |
| −6 2 3 | 1.3603 | 68.98 | 2 | 143.2 | 1.5 | 43.0 | 2.6 |
| −3 5 4 | 1.3571 | 69.17 | 2 | 141.5 | 1.4 | 41.8 | 2.4 |
| −5 3 6 | 1.3534 | 69.38 | 2 | 147.7 | 1.5 | 44.6 | 2.7 |

### Limits

As a test, six supercells were drawn from the harmonic phonons' own distribution of displacements, with zero-point motion. This is the rms force that the harmonic constants miss in them, as a share of the whole, at the first of 100, 300 and 600 K where it passes 40%. The test's supercell is smaller than the phonons', and has harmonic constants of its own. A large share need not shift an element's mean frequency much.

| T (K) | All atoms of S202 | F | Na | Sr | Te |
| --- | --- | --- | --- | --- | --- |
| 600 | 48% | 51% | 52% | 34% | 46% |

Texture, absorption, anomalous scattering and diffuse scattering are left out. In S202 48% of the rms force at 600 K isn't harmonic, so its values at that temperature and above are rough. No separate long-range electric term is added to the phonons, so the splitting of longitudinal from transverse optical modes is missing at Γ and rough near it.

## Local structure and the atoms' vibrations of polymorph S202

The phonons here are calculated in the learned interatomic potential that was used for the structure search.

Total scattering and X-ray absorption fine structure see distances between atoms, blurred by vibration. Neighbours tend to move together, so the blur is less than their separate motions would give. For two atoms joined by the unit vector d, the mean square relative displacement is σ² = d·U₁·d + d·U₂·d − 2⟨(d·u₁)(d·u₂)⟩, where U is an atom's own mean square displacement and the last term is summed over all the phonons with their phases.

### Polymorph S202

The phonons are the learned potential's, from a supercell of 1872 atoms and a mesh of 10×10×6 wave vectors. Distances are those of its static structure, with no thermal expansion.

#### Near contacts

Each row is a set of contacts that symmetry makes equal, in the first shell of its two elements. Two elements are listed if their shortest distance is within 1.25 times the larger of their nearest-neighbour distances. A shell ends at the widest gap in their distances that begins within 1.35 times the shortest. σ² is in Å². The last column is the share of the two atoms' separate motion at 300 K that their moving together removes.

| Pair | Length (Å) | In the primitive cell | σ² at 20 K | σ² at 100 K | σ² at 200 K | σ² at 300 K | σ² at 450 K | σ² at 600 K | Correlation |
| --- | --- | --- | --- | --- | --- | --- | --- | --- | --- |
| Na–F | 2.169 | 1 | 0.0051 | 0.0053 | 0.0066 | 0.0085 | 0.0118 | 0.0152 | 65% |
| Na–F | 2.184 | 1 | 0.0055 | 0.0058 | 0.0072 | 0.0094 | 0.0131 | 0.0169 | 66% |
| Na–F | 2.241 | 1 | 0.0065 | 0.0070 | 0.0094 | 0.0125 | 0.0178 | 0.0232 | 62% |
| Na–F | 2.246 | 1 | 0.0062 | 0.0067 | 0.0089 | 0.0119 | 0.0168 | 0.0219 | 56% |
| Na–F | 2.259 | 1 | 0.0067 | 0.0073 | 0.0099 | 0.0133 | 0.0190 | 0.0248 | 58% |
| Na–F | 2.269 | 1 | 0.0067 | 0.0073 | 0.0100 | 0.0135 | 0.0192 | 0.0252 | 55% |
| Na–F | 2.293 | 1 | 0.0065 | 0.0073 | 0.0102 | 0.0138 | 0.0196 | 0.0257 | 44% |
| Na–F | 2.293 | 1 | 0.0071 | 0.0079 | 0.0111 | 0.0152 | 0.0217 | 0.0284 | 53% |
| Na–F | 2.294 | 1 | 0.0074 | 0.0083 | 0.0117 | 0.0161 | 0.0231 | 0.0302 | 50% |
| Na–F | 2.303 | 1 | 0.0072 | 0.0083 | 0.0120 | 0.0165 | 0.0237 | 0.0311 | 44% |
| Na–F | 2.313 | 1 | 0.0068 | 0.0078 | 0.0111 | 0.0152 | 0.0218 | 0.0285 | 40% |
| Na–F | 2.325 | 1 | 0.0077 | 0.0087 | 0.0126 | 0.0173 | 0.0250 | 0.0328 | 46% |
| Na–F | 2.325 | 1 | 0.0071 | 0.0082 | 0.0118 | 0.0162 | 0.0232 | 0.0305 | 38% |
| Na–F | 2.337 | 1 | 0.0078 | 0.0093 | 0.0139 | 0.0193 | 0.0279 | 0.0367 | 38% |
| Na–F | 2.344 | 1 | 0.0081 | 0.0094 | 0.0139 | 0.0193 | 0.0279 | 0.0366 | 39% |
| Na–F | 2.344 | 1 | 0.0080 | 0.0094 | 0.0138 | 0.0192 | 0.0277 | 0.0365 | 39% |
| Na–F | 2.352 | 1 | 0.0082 | 0.0097 | 0.0145 | 0.0202 | 0.0292 | 0.0385 | 43% |
| Na–F | 2.353 | 1 | 0.0073 | 0.0088 | 0.0130 | 0.0180 | 0.0260 | 0.0342 | 34% |
| Na–F | 2.365 | 1 | 0.0085 | 0.0102 | 0.0154 | 0.0216 | 0.0314 | 0.0413 | 38% |
| Na–F | 2.372 | 1 | 0.0091 | 0.0110 | 0.0169 | 0.0238 | 0.0347 | 0.0458 | 36% |
| Na–F | 2.373 | 1 | 0.0090 | 0.0109 | 0.0167 | 0.0236 | 0.0343 | 0.0452 | 36% |
| Na–F | 2.385 | 1 | 0.0092 | 0.0113 | 0.0175 | 0.0247 | 0.0360 | 0.0475 | 32% |
| Na–F | 2.397 | 1 | 0.0090 | 0.0110 | 0.0169 | 0.0239 | 0.0347 | 0.0458 | 29% |
| Na–F | 2.401 | 1 | 0.0096 | 0.0120 | 0.0189 | 0.0268 | 0.0392 | 0.0517 | 28% |
| Na–F | 2.406 | 1 | 0.0097 | 0.0122 | 0.0192 | 0.0272 | 0.0397 | 0.0525 | 28% |
| Na–F | 2.408 | 1 | 0.0098 | 0.0125 | 0.0199 | 0.0282 | 0.0413 | 0.0546 | 27% |
| Na–F | 2.416 | 1 | 0.0100 | 0.0127 | 0.0203 | 0.0288 | 0.0422 | 0.0558 | 25% |
| Na–F | 2.422 | 1 | 0.0093 | 0.0117 | 0.0184 | 0.0260 | 0.0379 | 0.0501 | 24% |
| Na–F | 2.434 | 1 | 0.0104 | 0.0137 | 0.0222 | 0.0318 | 0.0466 | 0.0616 | 20% |
| Na–F | 2.451 | 1 | 0.0090 | 0.0115 | 0.0180 | 0.0255 | 0.0372 | 0.0491 | 17% |
| Na–F | 2.456 | 1 | 0.0101 | 0.0133 | 0.0215 | 0.0307 | 0.0451 | 0.0596 | 17% |
| Na–F | 2.489 | 1 | 0.0105 | 0.0140 | 0.0228 | 0.0326 | 0.0479 | 0.0634 | 13% |
| Sr–F | 2.310 | 1 | 0.0032 | 0.0033 | 0.0040 | 0.0051 | 0.0069 | 0.0089 | 78% |
| Sr–F | 2.407 | 1 | 0.0039 | 0.0042 | 0.0054 | 0.0072 | 0.0101 | 0.0131 | 67% |
| Sr–F | 2.415 | 1 | 0.0039 | 0.0042 | 0.0056 | 0.0074 | 0.0104 | 0.0135 | 66% |
| Sr–F | 2.433 | 1 | 0.0041 | 0.0045 | 0.0061 | 0.0082 | 0.0116 | 0.0151 | 64% |
| Sr–F | 2.433 | 1 | 0.0042 | 0.0045 | 0.0061 | 0.0081 | 0.0115 | 0.0150 | 64% |
| Sr–F | 2.434 | 1 | 0.0042 | 0.0046 | 0.0062 | 0.0082 | 0.0117 | 0.0152 | 64% |
| Sr–F | 2.434 | 1 | 0.0042 | 0.0046 | 0.0062 | 0.0082 | 0.0117 | 0.0152 | 63% |
| Sr–F | 2.564 | 1 | 0.0056 | 0.0067 | 0.0102 | 0.0142 | 0.0206 | 0.0272 | 47% |
| Te–F | 3.704 | 1 | 0.0054 | 0.0073 | 0.0117 | 0.0165 | 0.0241 | 0.0319 | 42% |
| Te–F | 3.840 | 1 | 0.0055 | 0.0080 | 0.0130 | 0.0185 | 0.0271 | 0.0358 | 35% |
| Te–F | 3.887 | 1 | 0.0057 | 0.0077 | 0.0123 | 0.0175 | 0.0256 | 0.0338 | 37% |
| Te–F | 3.894 | 1 | 0.0058 | 0.0077 | 0.0123 | 0.0175 | 0.0256 | 0.0338 | 38% |
| Te–F | 3.901 | 1 | 0.0057 | 0.0076 | 0.0121 | 0.0172 | 0.0251 | 0.0332 | 37% |
| Te–F | 3.903 | 1 | 0.0058 | 0.0079 | 0.0127 | 0.0181 | 0.0264 | 0.0349 | 38% |
| Te–F | 3.904 | 1 | 0.0057 | 0.0078 | 0.0126 | 0.0179 | 0.0262 | 0.0346 | 35% |
| Te–F | 3.907 | 1 | 0.0056 | 0.0076 | 0.0122 | 0.0174 | 0.0254 | 0.0336 | 36% |
| Te–F | 3.908 | 1 | 0.0057 | 0.0077 | 0.0122 | 0.0174 | 0.0254 | 0.0336 | 42% |
| Te–F | 3.909 | 1 | 0.0058 | 0.0078 | 0.0124 | 0.0177 | 0.0259 | 0.0342 | 37% |
| Te–F | 3.913 | 1 | 0.0057 | 0.0079 | 0.0126 | 0.0180 | 0.0263 | 0.0348 | 34% |
| Te–F | 3.915 | 1 | 0.0059 | 0.0081 | 0.0131 | 0.0187 | 0.0273 | 0.0361 | 39% |
| Te–F | 3.923 | 1 | 0.0059 | 0.0080 | 0.0130 | 0.0185 | 0.0271 | 0.0358 | 36% |
| Te–F | 3.924 | 1 | 0.0059 | 0.0081 | 0.0130 | 0.0185 | 0.0271 | 0.0358 | 36% |
| Te–F | 3.937 | 1 | 0.0059 | 0.0082 | 0.0133 | 0.0190 | 0.0279 | 0.0369 | 33% |
| Te–F | 3.947 | 1 | 0.0057 | 0.0080 | 0.0128 | 0.0183 | 0.0268 | 0.0354 | 35% |
| Te–F | 3.955 | 1 | 0.0056 | 0.0078 | 0.0126 | 0.0180 | 0.0264 | 0.0348 | 33% |
| Te–F | 3.960 | 1 | 0.0056 | 0.0078 | 0.0126 | 0.0180 | 0.0263 | 0.0348 | 37% |
| Te–F | 3.965 | 1 | 0.0060 | 0.0084 | 0.0137 | 0.0196 | 0.0287 | 0.0380 | 36% |
| Te–F | 3.966 | 1 | 0.0058 | 0.0082 | 0.0133 | 0.0190 | 0.0279 | 0.0369 | 33% |
| Te–F | 3.976 | 1 | 0.0061 | 0.0082 | 0.0132 | 0.0188 | 0.0275 | 0.0364 | 39% |
| Te–F | 3.978 | 1 | 0.0061 | 0.0083 | 0.0134 | 0.0192 | 0.0281 | 0.0372 | 37% |
| Te–F | 3.982 | 1 | 0.0062 | 0.0090 | 0.0149 | 0.0214 | 0.0315 | 0.0416 | 29% |
| Te–F | 3.985 | 1 | 0.0061 | 0.0087 | 0.0143 | 0.0205 | 0.0301 | 0.0398 | 33% |
| Te–F | 3.990 | 1 | 0.0059 | 0.0084 | 0.0137 | 0.0195 | 0.0286 | 0.0379 | 32% |
| Te–F | 3.994 | 1 | 0.0057 | 0.0084 | 0.0138 | 0.0198 | 0.0291 | 0.0384 | 28% |
| Te–F | 4.018 | 1 | 0.0063 | 0.0086 | 0.0141 | 0.0201 | 0.0295 | 0.0390 | 34% |
| Te–F | 4.025 | 1 | 0.0061 | 0.0089 | 0.0146 | 0.0210 | 0.0308 | 0.0408 | 30% |
| Te–F | 4.025 | 1 | 0.0060 | 0.0087 | 0.0143 | 0.0205 | 0.0300 | 0.0397 | 33% |
| Te–F | 4.030 | 1 | 0.0061 | 0.0087 | 0.0142 | 0.0204 | 0.0299 | 0.0396 | 32% |
| Te–F | 4.051 | 1 | 0.0063 | 0.0087 | 0.0142 | 0.0203 | 0.0299 | 0.0395 | 33% |
| Te–F | 4.052 | 1 | 0.0062 | 0.0085 | 0.0138 | 0.0197 | 0.0289 | 0.0382 | 32% |
| Te–F | 4.063 | 1 | 0.0062 | 0.0086 | 0.0140 | 0.0200 | 0.0293 | 0.0387 | 32% |
| Te–F | 4.093 | 1 | 0.0057 | 0.0083 | 0.0136 | 0.0195 | 0.0286 | 0.0379 | 31% |
| Te–F | 4.095 | 1 | 0.0058 | 0.0084 | 0.0139 | 0.0199 | 0.0292 | 0.0386 | 30% |
| Te–F | 4.121 | 1 | 0.0063 | 0.0089 | 0.0146 | 0.0210 | 0.0308 | 0.0408 | 32% |
| Te–F | 4.130 | 1 | 0.0058 | 0.0080 | 0.0130 | 0.0185 | 0.0271 | 0.0358 | 35% |
| Te–F | 4.157 | 1 | 0.0059 | 0.0082 | 0.0133 | 0.0190 | 0.0278 | 0.0368 | 32% |
| Te–F | 4.160 | 1 | 0.0064 | 0.0091 | 0.0150 | 0.0216 | 0.0317 | 0.0419 | 29% |
| Te–F | 4.182 | 1 | 0.0059 | 0.0082 | 0.0134 | 0.0191 | 0.0280 | 0.0370 | 34% |
| Te–F | 4.187 | 1 | 0.0060 | 0.0084 | 0.0137 | 0.0197 | 0.0288 | 0.0381 | 33% |
| Te–F | 4.189 | 1 | 0.0061 | 0.0087 | 0.0143 | 0.0206 | 0.0302 | 0.0399 | 27% |
| Te–F | 4.203 | 1 | 0.0058 | 0.0085 | 0.0139 | 0.0199 | 0.0292 | 0.0387 | 30% |
| Te–F | 4.211 | 1 | 0.0061 | 0.0088 | 0.0144 | 0.0207 | 0.0303 | 0.0401 | 32% |
| Te–F | 4.215 | 1 | 0.0058 | 0.0082 | 0.0132 | 0.0189 | 0.0277 | 0.0366 | 31% |
| Te–F | 4.231 | 1 | 0.0058 | 0.0082 | 0.0134 | 0.0191 | 0.0280 | 0.0370 | 32% |
| Te–F | 4.239 | 1 | 0.0060 | 0.0085 | 0.0138 | 0.0198 | 0.0290 | 0.0384 | 31% |
| Te–F | 4.244 | 1 | 0.0060 | 0.0086 | 0.0141 | 0.0201 | 0.0295 | 0.0391 | 29% |
| Te–F | 4.249 | 1 | 0.0058 | 0.0083 | 0.0135 | 0.0194 | 0.0284 | 0.0375 | 34% |
| Te–F | 4.250 | 1 | 0.0057 | 0.0085 | 0.0141 | 0.0202 | 0.0297 | 0.0392 | 30% |
| Te–F | 4.251 | 1 | 0.0060 | 0.0086 | 0.0141 | 0.0202 | 0.0297 | 0.0393 | 29% |
| Te–F | 4.251 | 1 | 0.0061 | 0.0088 | 0.0146 | 0.0209 | 0.0307 | 0.0406 | 30% |
| Te–F | 4.258 | 1 | 0.0059 | 0.0083 | 0.0135 | 0.0193 | 0.0283 | 0.0374 | 29% |
| Te–F | 4.262 | 1 | 0.0061 | 0.0089 | 0.0147 | 0.0210 | 0.0309 | 0.0408 | 26% |
| Te–F | 4.264 | 1 | 0.0060 | 0.0085 | 0.0138 | 0.0198 | 0.0290 | 0.0384 | 30% |
| Te–F | 4.264 | 1 | 0.0058 | 0.0082 | 0.0134 | 0.0191 | 0.0280 | 0.0370 | 30% |
| Te–F | 4.265 | 1 | 0.0062 | 0.0091 | 0.0150 | 0.0215 | 0.0316 | 0.0418 | 30% |
| Te–F | 4.265 | 1 | 0.0060 | 0.0085 | 0.0140 | 0.0200 | 0.0293 | 0.0388 | 29% |
| Te–F | 4.270 | 1 | 0.0061 | 0.0087 | 0.0143 | 0.0205 | 0.0301 | 0.0398 | 29% |
| Te–F | 4.281 | 1 | 0.0062 | 0.0089 | 0.0147 | 0.0212 | 0.0311 | 0.0411 | 29% |
| Te–F | 4.283 | 1 | 0.0060 | 0.0086 | 0.0141 | 0.0202 | 0.0296 | 0.0392 | 27% |
| Te–F | 4.340 | 1 | 0.0063 | 0.0093 | 0.0155 | 0.0223 | 0.0328 | 0.0434 | 27% |
| Te–F | 4.471 | 1 | 0.0060 | 0.0091 | 0.0151 | 0.0217 | 0.0319 | 0.0422 | 23% |
| Te–F | 4.586 | 1 | 0.0057 | 0.0086 | 0.0142 | 0.0204 | 0.0299 | 0.0396 | 28% |
| Na–Te | 3.071 | 1 | 0.0055 | 0.0073 | 0.0118 | 0.0169 | 0.0248 | 0.0328 | 50% |
| Na–Te | 3.108 | 1 | 0.0059 | 0.0082 | 0.0135 | 0.0194 | 0.0286 | 0.0379 | 49% |
| Na–Te | 3.122 | 1 | 0.0059 | 0.0079 | 0.0130 | 0.0187 | 0.0275 | 0.0363 | 49% |
| Na–Te | 3.122 | 1 | 0.0060 | 0.0083 | 0.0137 | 0.0198 | 0.0291 | 0.0385 | 42% |
| Na–Te | 3.144 | 1 | 0.0061 | 0.0087 | 0.0145 | 0.0210 | 0.0309 | 0.0409 | 45% |
| Na–Te | 3.144 | 1 | 0.0061 | 0.0086 | 0.0143 | 0.0206 | 0.0303 | 0.0402 | 39% |
| Na–Te | 3.146 | 1 | 0.0060 | 0.0083 | 0.0137 | 0.0197 | 0.0290 | 0.0385 | 39% |
| Na–Te | 3.150 | 1 | 0.0058 | 0.0079 | 0.0130 | 0.0186 | 0.0273 | 0.0362 | 39% |
| Na–Te | 3.162 | 1 | 0.0063 | 0.0088 | 0.0147 | 0.0212 | 0.0313 | 0.0414 | 37% |
| Na–Te | 3.163 | 1 | 0.0062 | 0.0086 | 0.0145 | 0.0209 | 0.0307 | 0.0407 | 37% |
| Na–Te | 3.169 | 1 | 0.0064 | 0.0092 | 0.0155 | 0.0224 | 0.0330 | 0.0438 | 41% |
| Na–Te | 3.174 | 1 | 0.0069 | 0.0102 | 0.0175 | 0.0254 | 0.0375 | 0.0497 | 43% |
| Na–Te | 3.183 | 1 | 0.0066 | 0.0095 | 0.0162 | 0.0234 | 0.0345 | 0.0458 | 40% |
| Na–Te | 3.187 | 1 | 0.0063 | 0.0089 | 0.0150 | 0.0216 | 0.0318 | 0.0422 | 34% |
| Na–Te | 3.193 | 1 | 0.0067 | 0.0099 | 0.0170 | 0.0246 | 0.0363 | 0.0482 | 34% |
| Na–Te | 3.196 | 1 | 0.0065 | 0.0094 | 0.0159 | 0.0230 | 0.0340 | 0.0450 | 34% |
| Na–Te | 3.209 | 1 | 0.0063 | 0.0090 | 0.0151 | 0.0219 | 0.0323 | 0.0427 | 32% |
| Na–Te | 3.209 | 1 | 0.0071 | 0.0111 | 0.0193 | 0.0282 | 0.0417 | 0.0553 | 37% |
| Na–Te | 3.215 | 1 | 0.0064 | 0.0092 | 0.0155 | 0.0224 | 0.0330 | 0.0438 | 33% |
| Na–Te | 3.219 | 1 | 0.0068 | 0.0099 | 0.0169 | 0.0245 | 0.0362 | 0.0480 | 32% |
| Na–Te | 3.222 | 1 | 0.0070 | 0.0109 | 0.0190 | 0.0277 | 0.0410 | 0.0543 | 35% |
| Na–Te | 3.230 | 1 | 0.0069 | 0.0103 | 0.0177 | 0.0257 | 0.0379 | 0.0503 | 35% |
| Na–Te | 3.239 | 1 | 0.0071 | 0.0108 | 0.0187 | 0.0272 | 0.0403 | 0.0534 | 36% |
| Na–Te | 3.249 | 1 | 0.0072 | 0.0110 | 0.0191 | 0.0279 | 0.0412 | 0.0547 | 33% |
| Na–Te | 3.254 | 1 | 0.0072 | 0.0115 | 0.0201 | 0.0294 | 0.0435 | 0.0577 | 31% |
| Na–Te | 3.258 | 1 | 0.0073 | 0.0114 | 0.0199 | 0.0290 | 0.0429 | 0.0569 | 26% |
| Na–Te | 3.283 | 1 | 0.0073 | 0.0116 | 0.0203 | 0.0296 | 0.0438 | 0.0582 | 26% |
| Na–Te | 3.285 | 1 | 0.0071 | 0.0115 | 0.0201 | 0.0293 | 0.0434 | 0.0577 | 23% |
| Na–Te | 3.288 | 1 | 0.0084 | 0.0143 | 0.0257 | 0.0377 | 0.0559 | 0.0743 | 31% |
| Na–Te | 3.302 | 1 | 0.0065 | 0.0098 | 0.0167 | 0.0243 | 0.0358 | 0.0475 | 26% |
| Na–Te | 3.316 | 1 | 0.0074 | 0.0118 | 0.0207 | 0.0302 | 0.0447 | 0.0593 | 27% |
| Na–Te | 3.328 | 1 | 0.0070 | 0.0109 | 0.0189 | 0.0275 | 0.0406 | 0.0539 | 23% |
| Na–Te | 3.338 | 1 | 0.0069 | 0.0108 | 0.0187 | 0.0271 | 0.0401 | 0.0532 | 24% |
| Na–Te | 3.345 | 1 | 0.0080 | 0.0138 | 0.0246 | 0.0361 | 0.0535 | 0.0711 | 17% |
| Na–Te | 3.354 | 1 | 0.0075 | 0.0122 | 0.0215 | 0.0315 | 0.0466 | 0.0619 | 21% |
| Na–Te | 3.358 | 1 | 0.0085 | 0.0146 | 0.0262 | 0.0385 | 0.0571 | 0.0759 | 22% |
| Na–Te | 3.359 | 1 | 0.0076 | 0.0129 | 0.0229 | 0.0335 | 0.0496 | 0.0659 | 16% |
| Na–Te | 3.363 | 1 | 0.0077 | 0.0130 | 0.0231 | 0.0339 | 0.0502 | 0.0667 | 16% |
| Na–Te | 3.363 | 1 | 0.0069 | 0.0112 | 0.0196 | 0.0285 | 0.0422 | 0.0560 | 23% |
| Na–Te | 3.364 | 1 | 0.0083 | 0.0144 | 0.0259 | 0.0380 | 0.0564 | 0.0749 | 18% |
| Na–Te | 3.386 | 1 | 0.0071 | 0.0114 | 0.0200 | 0.0292 | 0.0433 | 0.0574 | 20% |
| Na–Te | 3.398 | 1 | 0.0080 | 0.0137 | 0.0244 | 0.0358 | 0.0531 | 0.0705 | 15% |
| Na–Te | 3.403 | 1 | 0.0073 | 0.0117 | 0.0206 | 0.0300 | 0.0444 | 0.0590 | 19% |
| Na–Te | 3.405 | 1 | 0.0077 | 0.0132 | 0.0235 | 0.0345 | 0.0511 | 0.0679 | 17% |
| Na–Te | 3.409 | 1 | 0.0091 | 0.0171 | 0.0313 | 0.0461 | 0.0686 | 0.0912 | 9% |
| Na–Te | 3.423 | 1 | 0.0091 | 0.0163 | 0.0297 | 0.0437 | 0.0650 | 0.0864 | 11% |
| Na–Te | 3.442 | 1 | 0.0086 | 0.0153 | 0.0277 | 0.0407 | 0.0605 | 0.0804 | 14% |
| Na–Te | 3.459 | 1 | 0.0074 | 0.0123 | 0.0218 | 0.0319 | 0.0472 | 0.0627 | 12% |
| Na–Te | 3.461 | 1 | 0.0096 | 0.0182 | 0.0335 | 0.0494 | 0.0736 | 0.0979 | 10% |
| Na–Te | 3.463 | 1 | 0.0077 | 0.0131 | 0.0233 | 0.0340 | 0.0505 | 0.0671 | 11% |
| Na–Te | 3.465 | 1 | 0.0078 | 0.0133 | 0.0238 | 0.0348 | 0.0517 | 0.0686 | 12% |
| Na–Te | 3.479 | 1 | 0.0085 | 0.0153 | 0.0276 | 0.0406 | 0.0603 | 0.0802 | 8% |
| Na–Te | 3.479 | 1 | 0.0077 | 0.0132 | 0.0236 | 0.0346 | 0.0513 | 0.0681 | 11% |
| Na–Te | 3.483 | 1 | 0.0082 | 0.0146 | 0.0262 | 0.0385 | 0.0572 | 0.0760 | 5% |
| Na–Te | 3.493 | 1 | 0.0078 | 0.0136 | 0.0244 | 0.0357 | 0.0530 | 0.0705 | 7% |
| Na–Te | 3.497 | 1 | 0.0077 | 0.0132 | 0.0234 | 0.0343 | 0.0509 | 0.0676 | 11% |
| Na–Te | 3.510 | 1 | 0.0080 | 0.0140 | 0.0252 | 0.0369 | 0.0548 | 0.0728 | 9% |
| Na–Te | 3.511 | 1 | 0.0094 | 0.0186 | 0.0344 | 0.0507 | 0.0755 | 0.1004 | 0% |
| Na–Te | 3.539 | 1 | 0.0078 | 0.0138 | 0.0247 | 0.0362 | 0.0538 | 0.0714 | 9% |
| Na–Te | 3.573 | 1 | 0.0087 | 0.0163 | 0.0297 | 0.0438 | 0.0651 | 0.0865 | 4% |
| Na–Te | 3.577 | 1 | 0.0077 | 0.0135 | 0.0241 | 0.0353 | 0.0524 | 0.0696 | 5% |
| Na–Te | 3.581 | 1 | 0.0090 | 0.0174 | 0.0319 | 0.0471 | 0.0700 | 0.0931 | 0% |
| Na–Te | 3.588 | 1 | 0.0079 | 0.0147 | 0.0266 | 0.0391 | 0.0580 | 0.0771 | 1% |
| Na–Te | 3.842 | 1 | 0.0081 | 0.0151 | 0.0274 | 0.0402 | 0.0598 | 0.0795 | −1% |
| Sr–Te | 3.238 | 1 | 0.0025 | 0.0037 | 0.0062 | 0.0090 | 0.0133 | 0.0177 | 61% |
| Sr–Te | 3.245 | 1 | 0.0026 | 0.0037 | 0.0063 | 0.0091 | 0.0135 | 0.0179 | 61% |
| Sr–Te | 3.250 | 1 | 0.0026 | 0.0037 | 0.0064 | 0.0092 | 0.0137 | 0.0181 | 60% |
| Sr–Te | 3.251 | 1 | 0.0025 | 0.0036 | 0.0062 | 0.0090 | 0.0132 | 0.0175 | 61% |
| Sr–Te | 3.258 | 1 | 0.0026 | 0.0038 | 0.0066 | 0.0095 | 0.0141 | 0.0187 | 59% |
| Sr–Te | 3.259 | 1 | 0.0026 | 0.0039 | 0.0066 | 0.0096 | 0.0142 | 0.0188 | 59% |
| Sr–Te | 3.263 | 1 | 0.0027 | 0.0039 | 0.0068 | 0.0099 | 0.0146 | 0.0194 | 61% |
| Sr–Te | 3.270 | 1 | 0.0026 | 0.0038 | 0.0066 | 0.0095 | 0.0141 | 0.0187 | 58% |
| Sr–Te | 3.272 | 1 | 0.0026 | 0.0038 | 0.0066 | 0.0096 | 0.0142 | 0.0188 | 58% |
| Sr–Te | 3.295 | 1 | 0.0027 | 0.0041 | 0.0070 | 0.0102 | 0.0151 | 0.0201 | 56% |
| Sr–Te | 3.303 | 1 | 0.0028 | 0.0043 | 0.0074 | 0.0109 | 0.0161 | 0.0213 | 57% |
| Sr–Te | 3.305 | 1 | 0.0027 | 0.0042 | 0.0072 | 0.0105 | 0.0155 | 0.0206 | 55% |
| Sr–Te | 3.316 | 1 | 0.0028 | 0.0043 | 0.0076 | 0.0111 | 0.0164 | 0.0218 | 53% |
| Sr–Te | 3.337 | 1 | 0.0029 | 0.0045 | 0.0080 | 0.0116 | 0.0172 | 0.0229 | 53% |
| Sr–Te | 3.356 | 1 | 0.0029 | 0.0048 | 0.0085 | 0.0124 | 0.0184 | 0.0244 | 49% |
| Sr–Te | 3.370 | 1 | 0.0030 | 0.0049 | 0.0088 | 0.0128 | 0.0190 | 0.0253 | 49% |

Where a shell is narrow, a measurement sees its thermal σ² and the static variance of its lengths added together. By kind, and split at any gap of over 0.2 Å, these are:

| Pair | Contacts in the primitive cell | Mean length (Å) | Static variance (Å²) | Thermal σ² at 20 K (Å²) | At 300 K | Range of lengths (Å) | Range of σ² at 300 K |
| --- | --- | --- | --- | --- | --- | --- | --- |
| Na–F | 32 | 2.344 | 0.0057 | 0.0081 | 0.0203 | 2.169 to 2.489 | 0.0085 to 0.0326 |
| Sr–F | 8 | 2.429 | 0.0041 | 0.0042 | 0.0083 | 2.310 to 2.564 | 0.0051 to 0.0142 |
| Te–F | 64 | 4.091 | 0.0282 | 0.0059 | 0.0195 | 3.704 to 4.586 | 0.0165 to 0.0223 |
| Na–Te from 3.07 Å | 63 | 3.324 | 0.0196 | 0.0073 | 0.0306 | 3.071 to 3.588 | 0.0169 to 0.0507 |
| Na–Te from 3.84 Å | 1 | 3.842 | 0.0000 | 0.0081 | 0.0402 | 3.842 to 3.842 | 0.0402 to 0.0402 |
| Sr–Te | 16 | 3.287 | 0.0016 | 0.0027 | 0.0103 | 3.238 to 3.370 | 0.0090 to 0.0128 |

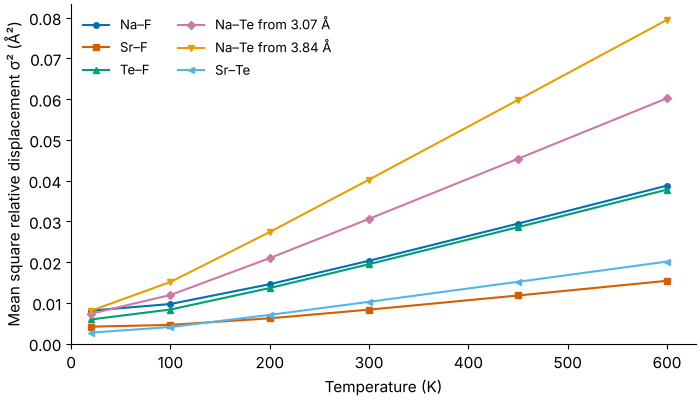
The mean σ² of each kind of near contact in S202. A stiff bond has a small value that rises slowly.

#### Pair distribution

Every pair within 13.5 Å adds a Gaussian of variance σ² at its distance. With ρᵢⱼ(r) the pairs of two elements per Å and per atom, each counted from both of its atoms, ρ the atoms per Å³ and w an element's weight, G(r) = Σ wᵢ·wⱼ·ρᵢⱼ(r)/(⟨w⟩²·r) − 4πr·ρ. Here ρ = 1/23.330. For X-rays w is taken as the atomic number, and for neutrons it is the natural element's scattering length in pymatgen's table. At 300 K, in 1/Å²:

| r (Å) | X-rays | neutrons |
| --- | --- | --- |
| 1.20 | −0.65 | −0.65 |
| 1.30 | −0.70 | −0.70 |
| 1.40 | −0.75 | −0.75 |
| 1.50 | −0.81 | −0.81 |
| 1.60 | −0.86 | −0.86 |
| 1.70 | −0.92 | −0.92 |
| 1.80 | −0.97 | −0.97 |
| 1.90 | −1.02 | −1.01 |
| 2.00 | −1.05 | −0.94 |
| 2.10 | −1.00 | −0.54 |
| 2.20 | −0.85 | 0.20 |
| 2.30 | −0.62 | 1.00 |
| 2.40 | −0.52 | 1.19 |
| 2.50 | −0.83 | 0.28 |
| 2.60 | −1.21 | −0.76 |
| 2.70 | −1.38 | −1.23 |
| 2.80 | −1.40 | −1.37 |
| 2.90 | −1.19 | −1.22 |
| 3.00 | −0.54 | −0.68 |
| 3.10 | 1.02 | 0.37 |
| 3.20 | 3.63 | 1.82 |
| 3.30 | 4.58 | 2.43 |
| 3.40 | 2.79 | 1.76 |
| 3.50 | 0.99 | 0.91 |
| 3.60 | −0.05 | 0.13 |
| 3.70 | −0.67 | −0.42 |
| 3.80 | −0.83 | −0.44 |
| 3.90 | −0.71 | −0.12 |
| 4.00 | −0.66 | 0.03 |
| 4.10 | −0.75 | −0.06 |
| 4.20 | −0.85 | −0.22 |
| 4.30 | −0.84 | −0.47 |
| 4.40 | −0.42 | −0.69 |
| 4.50 | 0.41 | −0.60 |
| 4.60 | 0.97 | −0.34 |
| 4.70 | 0.86 | −0.17 |
| 4.80 | 0.27 | −0.20 |
| 4.90 | −0.41 | −0.31 |
| 5.00 | −0.96 | −0.30 |
| 5.10 | −1.27 | −0.05 |
| 5.20 | −1.41 | 0.26 |
| 5.30 | −1.43 | 0.42 |
| 5.40 | −1.23 | 0.43 |
| 5.50 | −0.54 | 0.57 |
| 5.60 | 0.77 | 1.04 |
| 5.70 | 2.27 | 1.60 |
| 5.80 | 2.94 | 1.63 |
| 5.90 | 2.19 | 0.86 |
| 6.00 | 0.55 | −0.38 |
| 6.10 | −1.03 | −1.48 |
| 6.20 | −1.96 | −2.10 |
| 6.30 | −1.97 | −2.13 |
| 6.40 | −0.92 | −1.61 |
| 6.50 | 0.76 | −0.72 |
| 6.60 | 1.73 | 0.01 |
| 6.70 | 1.38 | 0.26 |
| 6.80 | 0.46 | 0.21 |
| 6.90 | −0.27 | 0.19 |
| 7.00 | −0.61 | 0.28 |
| 7.10 | −0.62 | 0.36 |
| 7.20 | −0.33 | 0.35 |
| 7.30 | 0.16 | 0.35 |
| 7.40 | 0.51 | 0.41 |
| 7.50 | 0.46 | 0.50 |
| 7.60 | 0.20 | 0.67 |
| 7.70 | −0.01 | 0.85 |
| 7.80 | −0.17 | 0.85 |
| 7.90 | −0.17 | 0.61 |
| 8.00 | 0.13 | 0.25 |

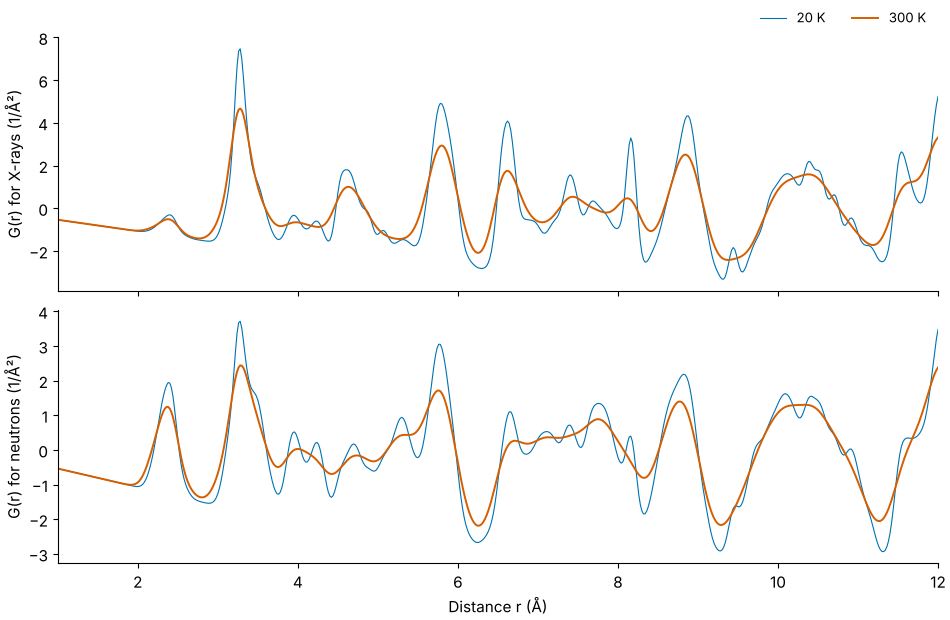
The reduced pair distribution function of S202 at 20 and 300 K, weighted for X-rays and for neutrons. The peaks' widths come from harmonic vibration alone, with no instrument's blur.

#### Kinetic energies and isotopes

An atom's kinetic energy K is half of its share of every mode's energy, and its mean force constant is its mass times its mean square angular frequency. K exceeds the classical 3kT/2 by an amount that, when hot, goes as the force constant over the mass, so among one element's sites the stiffest draws the heavy isotopes most. Modes too soft to count elsewhere are given their classical energy here. For a nominal isotope one unit heavier than the element's mean mass m, whether or not it has one, ln β = (K/kT − 3/2)/(m + 1), to first order in the mass. For the first site below at 300 K that is (42.115/25.852 − 1.5)/(19.00 + 1) = 6.45×10⁻³. Between two phases at equilibrium the difference of their 1000 ln β is the vibrational part of the fractionation, per thousand. In the heaviest elements the nucleus's size matters more.

| Element | Atoms | Nearest neighbour (Å) | K at 20 K (meV) | K at 300 K | K at 600 K | Force constant (N/m) | 1000 ln β at 300 K | At 600 K |
| --- | --- | --- | --- | --- | --- | --- | --- | --- |
| F | 1 | 2.337 | 19.171 | 42.115 | 79.252 | 51 | 6.45 | 1.64 |
| F | 1 | 2.293 | 20.703 | 42.650 | 79.528 | 60 | 7.49 | 1.91 |
| F | 1 | 2.269 | 19.987 | 42.408 | 79.403 | 56 | 7.02 | 1.79 |
| F | 1 | 2.169 | 23.589 | 44.041 | 80.264 | 82 | 10.18 | 2.62 |
| F | 1 | 2.293 | 19.731 | 42.292 | 79.343 | 54 | 6.80 | 1.73 |
| F | 1 | 2.365 | 17.801 | 41.577 | 78.973 | 43 | 5.41 | 1.37 |
| F | 1 | 2.259 | 20.143 | 42.445 | 79.421 | 57 | 7.09 | 1.80 |
| F | 1 | 2.246 | 21.055 | 42.797 | 79.604 | 62 | 7.77 | 1.98 |
| Na | 1 | 2.241 | 14.960 | 40.925 | 78.643 | 40 | 3.46 | 0.88 |
| Na | 1 | 2.269 | 15.196 | 40.984 | 78.673 | 41 | 3.56 | 0.90 |
| Na | 1 | 2.169 | 14.996 | 41.054 | 78.712 | 42 | 3.67 | 0.93 |
| Na | 1 | 2.325 | 15.012 | 40.861 | 78.609 | 39 | 3.36 | 0.85 |
| Na | 1 | 2.344 | 14.210 | 40.669 | 78.511 | 35 | 3.05 | 0.77 |
| Na | 1 | 2.408 | 12.859 | 40.352 | 78.350 | 29 | 2.54 | 0.64 |
| Na | 1 | 2.385 | 13.699 | 40.541 | 78.446 | 33 | 2.84 | 0.72 |
| Na | 1 | 2.184 | 16.545 | 41.531 | 78.958 | 51 | 4.44 | 1.13 |
| Na | 1 | 2.337 | 13.839 | 40.550 | 78.450 | 33 | 2.86 | 0.72 |
| Na | 1 | 2.259 | 15.357 | 40.969 | 78.664 | 41 | 3.53 | 0.89 |
| Na | 1 | 2.293 | 15.001 | 40.930 | 78.645 | 40 | 3.47 | 0.88 |
| Na | 1 | 2.303 | 14.199 | 40.642 | 78.497 | 34 | 3.01 | 0.76 |
| Na | 1 | 2.344 | 14.052 | 40.622 | 78.487 | 34 | 2.97 | 0.75 |
| Na | 1 | 2.372 | 13.541 | 40.529 | 78.440 | 32 | 2.82 | 0.71 |
| Na | 1 | 2.401 | 13.689 | 40.520 | 78.435 | 32 | 2.81 | 0.71 |
| Na | 1 | 2.294 | 14.252 | 40.754 | 78.555 | 37 | 3.19 | 0.81 |
| Sr | 1 | 2.434 | 11.892 | 40.213 | 78.281 | 101 | 0.63 | 0.16 |
| Sr | 1 | 2.310 | 11.531 | 40.181 | 78.266 | 99 | 0.61 | 0.16 |
| Sr | 1 | 2.433 | 11.990 | 40.235 | 78.292 | 103 | 0.64 | 0.16 |
| Sr | 1 | 2.407 | 11.808 | 40.215 | 78.283 | 101 | 0.63 | 0.16 |
| Te | 1 | 3.108 | 8.173 | 39.429 | 77.883 | 66 | 0.20 | 0.05 |
| Te | 1 | 3.183 | 7.673 | 39.337 | 77.837 | 57 | 0.17 | 0.04 |
| Te | 1 | 3.122 | 7.745 | 39.353 | 77.845 | 58 | 0.17 | 0.04 |
| Te | 1 | 3.162 | 8.108 | 39.409 | 77.873 | 64 | 0.19 | 0.05 |
| Te | 1 | 3.122 | 8.143 | 39.426 | 77.881 | 66 | 0.19 | 0.05 |
| Te | 1 | 3.150 | 7.982 | 39.390 | 77.863 | 62 | 0.18 | 0.05 |
| Te | 1 | 3.071 | 7.954 | 39.394 | 77.866 | 63 | 0.19 | 0.05 |
| Te | 1 | 3.144 | 8.041 | 39.399 | 77.868 | 63 | 0.19 | 0.05 |

### Limits

As a test, six supercells were drawn from the harmonic phonons' own distribution of displacements, with zero-point motion. This is the rms force that the harmonic constants miss in them, as a share of the whole, at the first of 100, 300 and 600 K where it passes 40%. The test's supercell is smaller than the phonons', and has harmonic constants of its own. A large share need not shift an element's mean frequency much.

| T (K) | All atoms of S202 | F | Na | Sr | Te |
| --- | --- | --- | --- | --- | --- |
| 600 | 48% | 51% | 52% | 34% | 46% |

The motion is harmonic, so the peaks are symmetric. These values have no error bar of their own. In S202 48% of the rms force at 600 K isn't harmonic, so its values at that temperature and above are rough. No separate long-range electric term is added to the phonons, so the splitting of longitudinal from transverse optical modes is missing at Γ and rough near it. A shell ends at the widest gap in its distances that begins within 1.35 times the shortest. For loose contacts a small change of structure can move that end far, so their counts and means can't be compared between polymorphs. The Te–F contacts stop at 4.586 Å, and the next is at 7.405 Å.
